# Simulated properties of La4Pr3Mo4O24, polymorph S60

The nominal charges in La4Pr3Mo4O24 are La +3, Pr +4, Mo +6 and O -2. A structure search gave the polymorphs and their orderings their names. “The learned potential” is the interatomic potential of that search. Our DFT code, like VASP, is a plane-wave DFT code. These logs supplement a report on the compound, whose other calculations supply the inputs that aren't derived here.

S60, an ordered state, as partly relaxed in r²SCAN+rVV10 with no U, in fractional coordinates:
P1; a 5.605, b 8.546, c 11.191, α 72.7, β 76.8, γ 85.9
La 0.344 0.325 0.065
La 0.909 0.031 0.964
La 0.238 0.802 0.249
La 0.068 0.955 0.581
Pr 0.483 0.776 0.849
Pr 0.022 0.527 0.799
Pr 0.651 0.656 0.538
Mo 0.722 0.066 0.327
Mo 0.821 0.605 0.079
Mo 0.171 0.427 0.482
Mo 0.467 0.195 0.776
O 0.249 0.032 0.778
O 0.983 0.520 0.376
O 0.308 0.722 0.677
O 0.798 0.147 0.438
O 0.698 0.504 0.959
O 0.189 0.578 0.948
O 0.412 0.576 0.416
O 0.961 0.447 0.625
O 0.720 0.063 0.729
O 0.483 0.904 0.400
O 0.972 0.060 0.189
O 0.247 0.225 0.484
O 0.174 0.271 0.891
O 0.500 0.611 0.149
O 0.838 0.791 0.919
O 0.531 0.210 0.245
O 0.939 0.418 0.164
O 0.390 0.978 0.989
O 0.946 0.848 0.425
O 0.789 0.727 0.692
O 0.644 0.263 0.870
O 0.482 0.021 0.089
O 0.445 0.369 0.644
O 0.941 0.758 0.136
La has 7 to 9 O at 2.34–2.88 Å (uncounted ones from 2.91); Pr has 6 or 8 O at 2.21–2.73 Å; Mo has 4 or 5 O at 1.74–2.06 Å, not counting any longer bonds; O–O contacts of 1.48 Å.
By those neighbours, the La polyhedra share corners, edges and faces with one another and form sheets; the Pr polyhedra share corners and edges with one another and form chains; no two Mo share an anion. All the bonds between cations and anions together form a three-dimensional network.

A calculation below may use another cell or other axes, or relax the structure again.

## Magnetism of La4Pr3Mo4O24, polymorph S60

These runs look for the magnetic ground state. They fix a Hubbard U, try several fillings of the open shells, and go on to compare spin orders where there are any to compare.

Starting structure, polymorph S60, from a relaxation in r²SCAN+rVV10 that didn't meet its tolerances
atoms  volume (Å³ an atom)
35     14.237

Our DFT code, linear response in r²SCAN+U, polymorph S60, in a first state, with U in = Pr 4.0 eV, cell repeated 2×1×1
Crystal: 70 atoms, lattice volume = 996.603 Å³
The response gave no U.

Mean energy of the shell's filled levels (eV), polymorph S60, and the U at which r²SCAN+U meets HSE06: U in + (HSE06 − at U in) / (at U in + 1 − at U in)
element  measured from                      HSE06  at U in  at U in + 1  U (eV)
Pr       the mean of the filled O p levels  2.051  1.178    0.837        1.44

Our DFT code, linear response in r²SCAN+U, polymorph S60, in the lowest state of an earlier search, with U in = Pr 1.44 eV, cell repeated 2×1×1
Crystal: 70 atoms, lattice volume = 996.603 Å³
Pr (atom 32 and its equivalents): n₀ = 2.1951, χ₀ = -0.5944 eV⁻¹, χ = -0.1171 eV⁻¹, U = 6.350 eV
Pr (atom 33 and its equivalents): n₀ = 2.0561, χ₀ = -1.0460 eV⁻¹, χ = -0.1393 eV⁻¹, U = 5.621 eV
Pr (atom 34 and its equivalents): n₀ = 2.2018, χ₀ = -0.8958 eV⁻¹, χ = -0.1204 eV⁻¹, U = 6.757 eV

Our DFT code, linear response in r²SCAN+U, polymorph S60, in the lowest state of an earlier search, with U in = Pr 6.24 eV, cell repeated 2×1×1
Crystal: 70 atoms, lattice volume = 996.603 Å³
Pr (atom 32 and its equivalents): n₀ = 2.1468, χ₀ = -0.0562 eV⁻¹, χ = -0.0475 eV⁻¹, U = 3.214 eV
Pr (atom 33 and its equivalents): n₀ = 2.0075, χ₀ = -0.3778 eV⁻¹, χ = -0.1084 eV⁻¹, U = 6.562 eV
Pr (atom 34 and its equivalents): n₀ = 2.1550, χ₀ = -0.0495 eV⁻¹, χ = -0.0436 eV⁻¹, U = 2.737 eV

Our DFT code, linear response in r²SCAN+U, polymorph S60, in the lowest state of the search below, with U in = Pr 4.17 eV, cell repeated 2×1×1
Crystal: 70 atoms, lattice volume = 996.603 Å³
Pr (atom 32 and its equivalents): n₀ = 2.1724, χ₀ = -0.1135 eV⁻¹, χ = -0.0724 eV⁻¹, U = 4.768 eV
Pr (atom 33 and its equivalents): n₀ = 1.9385, χ₀ = -0.5691 eV⁻¹, χ = -0.1341 eV⁻¹, U = 5.631 eV
Pr (atom 34 and its equivalents): n₀ = 2.1853, χ₀ = -0.0925 eV⁻¹, χ = -0.0660 eV⁻¹, U = 4.173 eV

U by element, polymorph S60. The U used comes from the state before the last search, as the mean over that element's sites, and the last column is how far it moves when recalculated in that search's lowest state
element  U used (eV)  from             change (eV)
Pr       4.17         linear response  0.69

Occupation-matrix control in r²SCAN+U, polymorph S60, Pr with 2 electrons on two of the cell's three Pr ions, over which the whole cell's energy is shared, while the others start as they last ended: 38 of 38 starts converged, and the lowest 15 end within 1 meV an ion of each other.

above lowest (eV an ion)  gap (eV)  moments (μB)
0.0000                    0.31      O |m| 0.00 to 0.12 Pr |m| 1.40 to 1.87

Occupation-matrix control in r²SCAN+U, polymorph S60, Pr with 1 electrons on one of the cell's three Pr ions, over which the whole cell's energy is shared, while the others start as they last ended: 11 of 11 starts converged (its two orbital bases give 11 distinct high-spin fillings), and the lowest 10 are listed.

start                above lowest (eV an ion)  gap (eV)  moments (μB)
↑ x(y2-z2), ↓ none   0.0000                    0.31      O |m| 0.00 to 0.12 Pr |m| 1.40 to 1.87
↑ y(z2-x2), ↓ none   0.0000                    0.31      O |m| 0.00 to 0.12 Pr |m| 1.40 to 1.87
↑ z3, ↓ none         0.0000                    0.31      O |m| 0.00 to 0.12 Pr |m| 1.40 to 1.87
↑ xz2, ↓ none        0.0000                    0.31      O |m| 0.00 to 0.12 Pr |m| 1.40 to 1.87
↑ y(3x2-y2), ↓ none  0.0000                    0.31      O |m| 0.00 to 0.12 Pr |m| 1.40 to 1.87
↑ x3, ↓ none         0.0000                    0.31      O |m| 0.00 to 0.12 Pr |m| 1.40 to 1.87
↑ y3, ↓ none         0.0000                    0.31      O |m| 0.00 to 0.12 Pr |m| 1.40 to 1.87
↑ xyz, ↓ none        0.0003                    0.31      O |m| 0.00 to 0.12 Pr |m| 1.40 to 1.87
↑ z(x2-y2), ↓ none   0.1100                    0.21      O |m| 0.00 to 0.12 Pr |m| 1.41 to 1.87
↑ x(x2-3y2), ↓ none  0.1135                    0.20      O |m| 0.00 to 0.14 Pr |m| 1.48 to 1.86

The routes to the ground state at that U, polymorph S60. Each is named for its start, which the run is free to leave. The fillings tried have the nominal charge's count of electrons, or one within an electron of it. Where none of them beat the state that the search began with, an element's lowest filling is that state's
route                          E (eV)         gap (eV)  moments (μB)
lowest of all                  -79458.28958   0.308     O |m| 0.00 to 0.12 Pr +1.85,+1.40,+1.87
each element's lowest filling  -79458.28954   0.305     O |m| 0.00 to 0.12 Pr +1.85,+1.40,+1.87
Our code's search              -79458.28958   0.308     O |m| 0.00 to 0.12 Pr +1.85,+1.40,+1.87
U-ramping                      not converged            none

Unlike fillings after relaxation of the cell and atoms in r²SCAN+U+D4, polymorph S60. The spin orders are calculated on filling 2
state      atoms  volume (Å³ an atom)  space group  E (eV)        gap (eV)  moments (μB)
filling 1  35     14.337               P1           -79461.48088  0.848     O |m| 0.00 to 0.14 Pr +1.89,+1.28,+1.90
filling 2  35     14.334               P1           -79461.4818   0.848     O |m| 0.00 to 0.15 Pr +1.89,+1.28,+1.90
filling 3  35     14.334               P1           -79461.4818   0.848     O |m| 0.00 to 0.15 Pr +1.89,+1.28,+1.90

The primitive cell to which the supercells and wavevectors below refer, and its spins, polymorph S60
a =   5.6352   0.0180   0.0127  (Å; length 5.635)
b =   0.6582   8.5668  -0.0000  (Å; length 8.592)
c =   2.6118   3.2067  10.3998  (Å; length 11.192)
element  fractional position   moment (μB)
Pr       0.4801 0.7780 0.8544  +1.89
Pr       0.0173 0.5367 0.8017  +1.28
Pr       0.6555 0.6530 0.5346  +1.90

Collinear spin orders in r²SCAN+U, polymorph S60, with the occupation matrices held (which in tests changed such energies by up to about a third): the lowest 14 of 31, each against parallel spins in its own supercell (rows of the matrix on the primitive cell)
supercell    spins   above parallel (meV a primitive cell)  gap (eV)
100/010/002  uuuddd  0.012                                  0.81
100/020/001  uuuddd  0.081                                  0.83
100/011/002  uuuddd  0.094                                  0.83
100/010/002  uudddu  4.053                                  0.81
100/010/001  uud     4.062                                  0.80
100/011/002  uudddu  4.118                                  0.83
100/020/001  uudddu  4.130                                  0.83
110/020/001  ududud  7.763                                  0.87
101/011/002  ududud  7.787                                  0.89
200/010/001  ududud  7.789                                  0.87
101/010/002  ududud  7.811                                  0.88
101/011/002  uddduu  7.938                                  0.89
110/020/001  uddduu  7.954                                  0.87
101/010/002  uddduu  7.973                                  0.88

The order that is called the lowest from here on, polymorph S60
uuu in 100/010/001

Heisenberg fit, E = −Σ J s·s′ over pairs of unit spins within 8.25 Å, polymorph S60: 31 orders, rms energy 11.413 meV, rms miss of an order that is left out 0.016 meV
pair   distance (Å)  pairs a cell  J (meV)         error (meV)
Pr–Pr  3.56–3.56     1             4.616           0.002
Pr–Pr  3.71–3.71     1             3.301           0.002
Pr–Pr  3.85–3.85     1             0.977           0.002
Pr–Pr  3.93–3.93     1             0.079           0.002
Pr–Pr  4.07–4.07     1             0.989           0.002
Pr–Pr  5.64–5.64     3             -0.132          0.001
Pr–Pr  6.73–6.73     1             0.028           0.002
Pr–Pr  6.82–6.82     1             -0.011          0.044
Pr–Pr  6.92–6.92     1             not determined
Pr–Pr  7.21–7.21     1             0.007           0.002
Pr–Pr  7.31–7.31     1             0.004           0.002
Pr–Pr  7.65–7.65     1             0.001           0.002
Pr–Pr  7.73–7.73     1             0.001           0.002

Our DFT code, HSE06, polymorph S60, the lowest order, run in supercell 100/010/002
Crystal: 70 atoms, lattice volume = 1003.351 Å³
Magnetization: 10.0000 μB (288.0000 up, 278.0000 down)
Absolute magnetization: 10.9547 μB (∫|ρ↑−ρ↓|, with the PAW one-centre terms)
E sigma→0 (E₀):  -158622.543820 eV

Our DFT code, HSE06, polymorph S60, a rival (uuuddd in 100/010/002), run in supercell 100/010/002
Crystal: 70 atoms, lattice volume = 1003.351 Å³
Magnetization: 0.0000 μB (283.0000 up, 283.0000 down)
Absolute magnetization: 10.9541 μB (∫|ρ↑−ρ↓|, with the PAW one-centre terms)
E sigma→0 (E₀):  -158622.543813 eV

That rival above the lowest order, polymorph S60. It is the closest among the orders that fit one supercell with the lowest, kept their moments before the hybrid and differ from it in the fitted pairs' alignments. The hybrid's difference is rounded to a hundredth of a meV
functional  meV a primitive cell
r²SCAN+U    0.012
HSE06       0.000

Classical Monte Carlo on the fitted couplings, without anisotropy, polymorph S60. Those that aren't determined keep the damped fit's own values. The order parameter m is the root of the spins' share in their strongest wavevector, and the other columns are the largest cell's. χ is from the net moment's mean square with nothing subtracted, so in a cell with a net moment it grows with the cell
T (K)  m, 384 spins  m, 1440 spins  m, 3840 spins  C (k_B a spin)  χ (μB/T a spin)  net moment / saturation  wavevector
0.788  0.652         0.718          0.608          0.94            1.15e+03         0.607                    0 0 0
1.04   0.621         0.593          0.519          1.09            616              0.512                    0 0 0
1.39   0.541         0.541          0.441          1.02            232              0.358                    0 0 0.125
1.84   0.593         0.416          0.447          1.12            16.1             0.105                    0 0 0.125
2.28   0.516         0.343          0.339          1.15            13.9             0.109                    0 0 0.375
3.02   0.483         0.340          0.296          0.98            7.21             0.089                    0 0 0.375
4.01   0.416         0.275          0.232          0.88            15.1             0.149                    0 0 0.25
5      0.398         0.261          0.190          0.95            6.17             0.103                    0 0 0.125

Peaks in that Monte Carlo, polymorph S60
spins  peak of m's variance (K)  maximum of smoothed C (K)  its height (k_B a spin)
384    2.06                      4.3                        1.13
1440   1.52                      1.49                       1.11
3840   2.41                      2.62                       1.10
peak of m's variance for 8 sets of couplings drawn from the fit's errors, each cooled through half as many temperatures, 384 spins (K): 0.91, 1.39, 0.91, 1.85, 1.88, 0.92, 0.92, 1.39
their standard deviation (K): 0.42
m at the lowest temperature (0.788 K), from the smallest cell to the largest: 0.652, 0.718, 0.608
the largest cell's strongest wavevector at the 17 temperatures below the peak: 0 0 0.125 at 10; 0 0 0 at 4; 0 0 0.25 at 2; 0 0 0.375 at 1
its highest m there: 0.608, too low to establish an order with one wavevector

The lowest order after its own relaxation in r²SCAN+U+D4, polymorph S60
state         atoms  volume (Å³ an atom)  space group  E (eV)        gap (eV)  moments (μB)
lowest order  35     14.334               P1           -79461.48179  0.849     O |m| 0.00 to 0.15 Pr +1.89,+1.28,+1.90



Our DFT code, the run with spin–orbit coupling, polymorph S60. Fully relativistic potentials give this energy a zero of its own.
r²SCAN+U gives a shell that isn't half full too little orbital moment, in an f shell by several times, so its orbital and total moments here are unreliable
Magnetization: |M| = 4.9635 μB,  M = (+4.9635, -0.0005, -0.0008) μB
E sigma→0 (E₀):  -79332.995134 eV
--- Hubbard shell moments (per corrected site; Tr N in electrons; μ in μ_B) ---
  shell 0 (Pr): Tr N=2.1780  μ_S=(+1.9567, +0.0014, -0.0001)  μ_L=(-0.3658, -0.0374, -0.0045)  μ=(+1.5909, -0.0359, -0.0046)
  shell 1 (Pr): Tr N=1.9088  μ_S=(+1.3652, +0.0007, +0.0006)  μ_L=(-0.2902, +0.0037, -0.0466)  μ=(+1.0750, +0.0044, -0.0459)
  shell 2 (Pr): Tr N=2.1827  μ_S=(+1.9568, -0.0019, +0.0001)  μ_L=(-0.3985, +0.0310, +0.0000)  μ=(+1.5584, +0.0291, +0.0001)

Our DFT code, high-frequency dielectric response in HSE06, polymorph S60
The run gave no tensor, so it sets no share of exact exchange, and the final method is HSE06+D4.

On the structure relaxed in HSE06+D4, polymorph S60 (35 atoms, P1, 14.076 Å³ an atom). The gaps are between the points of a coarse k-mesh, and so are upper limits
method and order        E (eV)        gap (eV)  net moment (μB)  moments (μB)
HSE06+D4, lowest order  -79318.69408  2.32      5.0              Pr +1.89,+1.06,+1.89

The lowest order's own cell after that relaxation, and its moments over 0.3 μB, polymorph S60
a =   5.5964   0.0269  -0.0016  (Å; length 5.596)
b =   0.6674   8.4935  -0.0038  (Å; length 8.520)
c =   2.5725   3.1804  10.3665  (Å; length 11.144)
element  fractional position   moment (μB)
Pr       0.4832 0.7797 0.8503  +1.89
Pr       0.0245 0.5344 0.8000  +1.06
Pr       0.6535 0.6528 0.5368  +1.89

### Limits

An order is the lowest only among the collinear ones that were tried, and on the one state of the open shells that they started from. Any temperature is for classical spins with fitted couplings. For an open f shell that isn't half filled, those leave out the shell's large anisotropy, and the temperature is no prediction.

## Thermal expansion and heat capacity of polymorph S60

The phonons here are calculated in the learned interatomic potential that was used for the structure search.

A harmonic crystal doesn't expand. A real one does because its frequencies change with strain, so that straining it can lower the phonons' free energy at the cost of some elastic energy. Two routes are taken. The first expands to first order about the static structure, which gives every direction. The second finds the least of the free energy over several volumes, which also gives the bulk modulus against temperature, but it keeps the static shape of the cell at each volume. Neither includes the change of frequency that the phonons' own amplitudes bring.

### Polymorph S60

The structure (P1, 35 atoms) was taken from DFT and relaxed again in the learned potential, since phonons need a structure at rest in the forces that are used. Its volume went from 14.237 to 14.123 Å³ per atom, a change of −0.8%, and the furthest that an atom moved within the cell was 0.098 Å. The conventional cell is then a = 5.597, b = 8.552 and c = 11.134 Å, with α = 72.4°, β = 76.7° and γ = 85.8°.

The force constants come from moving each of the 35 atoms of the primitive cell by ±0.02 Å along three axes, in a supercell of 3080 atoms whose shortest repeat is 37.4 Å. On a mesh of 12×8×6 wave vectors, which avoids Γ, the frequencies reach 28.17 THz and average 10.34 THz. The lowest is 0.24 THz, so none is imaginary.

The mesh's modes are spread as follows, per atom of the crystal. Each mode is divided among the elements by their shares of its kinetic energy.

| Frequency (THz) | All | O | Mo | La | Pr |
| --- | --- | --- | --- | --- | --- |
| 0.00 to 0.94 | 0.0080 | 0.0017 | 0.0016 | 0.0028 | 0.0019 |
| 0.94 to 1.88 | 0.0974 | 0.0206 | 0.0172 | 0.0378 | 0.0219 |
| 1.88 to 2.82 | 0.2104 | 0.0447 | 0.0391 | 0.0803 | 0.0463 |
| 2.82 to 3.76 | 0.2198 | 0.0544 | 0.0422 | 0.0738 | 0.0495 |
| 3.76 to 4.70 | 0.2459 | 0.0911 | 0.0536 | 0.0560 | 0.0452 |
| 4.70 to 5.63 | 0.1806 | 0.0834 | 0.0285 | 0.0344 | 0.0342 |
| 5.63 to 6.57 | 0.1817 | 0.1086 | 0.0220 | 0.0294 | 0.0217 |
| 6.57 to 7.51 | 0.1439 | 0.1043 | 0.0136 | 0.0122 | 0.0140 |
| 7.51 to 8.45 | 0.1341 | 0.1113 | 0.0111 | 0.0042 | 0.0076 |
| 8.45 to 9.39 | 0.1751 | 0.1569 | 0.0106 | 0.0035 | 0.0041 |
| 9.39 to 10.33 | 0.1497 | 0.1361 | 0.0090 | 0.0023 | 0.0023 |
| 10.33 to 11.27 | 0.1397 | 0.1265 | 0.0104 | 0.0012 | 0.0015 |
| 11.27 to 12.21 | 0.1447 | 0.1298 | 0.0122 | 0.0012 | 0.0015 |
| 12.21 to 13.15 | 0.1250 | 0.1166 | 0.0062 | 0.0006 | 0.0016 |
| 13.15 to 14.09 | 0.1315 | 0.1258 | 0.0038 | 0.0006 | 0.0013 |
| 14.09 to 15.03 | 0.1002 | 0.0975 | 0.0013 | 0.0008 | 0.0006 |
| 15.03 to 15.96 | 0.0668 | 0.0643 | 0.0013 | 0.0005 | 0.0007 |
| 15.96 to 16.90 | 0.0730 | 0.0697 | 0.0022 | 0.0003 | 0.0007 |
| 16.90 to 17.84 | 0.0217 | 0.0196 | 0.0020 | 0.0001 | 0.0001 |
| 17.84 to 18.78 | 0.0152 | 0.0133 | 0.0017 | 0.0001 | 0.0001 |
| 18.78 to 19.72 | 0.0191 | 0.0159 | 0.0031 | 0.0001 | 0.0001 |
| 19.72 to 20.66 | 0.0252 | 0.0209 | 0.0041 | 0.0001 | 0.0000 |
| 20.66 to 21.60 | 0.0481 | 0.0417 | 0.0062 | 0.0001 | 0.0001 |
| 21.60 to 22.54 | 0.0211 | 0.0180 | 0.0031 | 0.0000 | 0.0000 |
| 22.54 to 23.48 | 0.0360 | 0.0303 | 0.0056 | 0.0000 | 0.0001 |
| 23.48 to 24.42 | 0.0551 | 0.0458 | 0.0091 | 0.0001 | 0.0001 |
| 24.42 to 25.36 | 0.0771 | 0.0712 | 0.0057 | 0.0001 | 0.0000 |
| 25.36 to 26.29 | 0.0667 | 0.0593 | 0.0072 | 0.0001 | 0.0001 |
| 26.29 to 27.23 | 0.0293 | 0.0241 | 0.0051 | 0.0000 | 0.0000 |
| 27.23 to 28.17 | 0.0576 | 0.0537 | 0.0039 | 0.0000 | 0.0000 |

#### Heat capacity and entropy

With x = hν/kT, a mode adds k·x²eˣ/(eˣ − 1)² to the heat capacity, k[x/(eˣ − 1) − ln(1 − e⁻ˣ)] to the entropy, and hν/2 + kT ln(1 − e⁻ˣ) to the free energy. These are averaged over the mesh, and given per atom. The mean square frequency is 156.76 THz², which corresponds to a Debye temperature of (h/k)·√(5⟨ν²⟩/3) = 776 K.

| T (K) | Free energy (meV) | Energy (meV) | Entropy (k) | Cv (k) | Cv (J/(g K)) |
| --- | --- | --- | --- | --- | --- |
| 0 | 64.12 | 64.12 | 0.0000 | 0.0000 | 0.0000 |
| 30 | 64.07 | 64.27 | 0.0769 | 0.1921 | 0.0320 |
| 40 | 63.97 | 64.49 | 0.1508 | 0.3294 | 0.0549 |
| 50 | 63.81 | 64.84 | 0.2394 | 0.4702 | 0.0784 |
| 75 | 63.02 | 66.22 | 0.4943 | 0.8037 | 0.1339 |
| 100 | 61.67 | 68.27 | 0.7669 | 1.0989 | 0.1831 |
| 125 | 59.72 | 70.92 | 1.0403 | 1.3539 | 0.2256 |
| 150 | 57.19 | 74.08 | 1.3068 | 1.5708 | 0.2618 |
| 200 | 50.46 | 81.62 | 1.8078 | 1.9093 | 0.3182 |
| 250 | 41.68 | 90.40 | 2.2615 | 2.1530 | 0.3588 |
| 300 | 31.04 | 100.08 | 2.6706 | 2.3308 | 0.3884 |
| 350 | 18.72 | 110.42 | 3.0402 | 2.4624 | 0.4104 |
| 400 | 4.89 | 121.25 | 3.3758 | 2.5613 | 0.4269 |
| 450 | −10.33 | 132.46 | 3.6820 | 2.6368 | 0.4394 |
| 500 | −26.80 | 143.95 | 3.9630 | 2.6952 | 0.4492 |
| 600 | −63.16 | 167.56 | 4.4623 | 2.7779 | 0.4630 |
| 700 | −103.52 | 191.74 | 4.8948 | 2.8318 | 0.4719 |
| 800 | −147.37 | 216.31 | 5.2755 | 2.8685 | 0.4781 |
| 900 | −194.32 | 241.15 | 5.6149 | 2.8946 | 0.4824 |
| 1000 | −244.05 | 266.18 | 5.9210 | 2.9138 | 0.4856 |

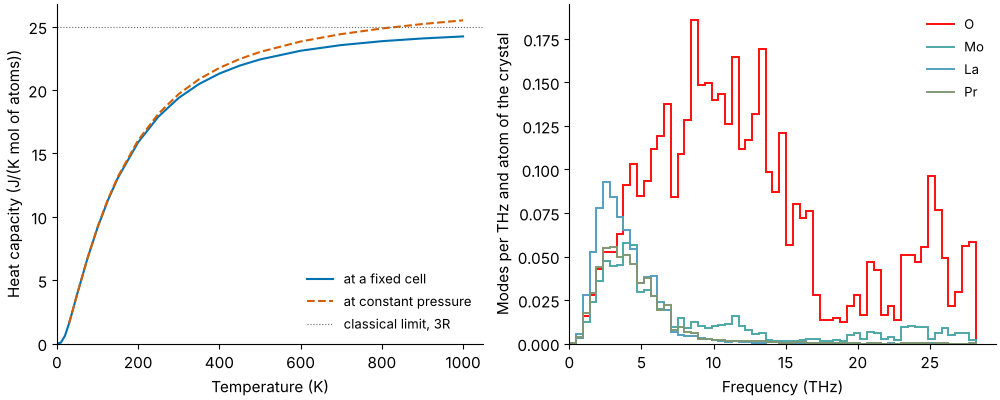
The lattice's heat capacity in S60 (left), and the density of the phonons from which it comes, divided among the elements by their shares of each mode's kinetic energy (right).

#### Stiffness

The cell was strained by ±0.6% in each of the six Voigt directions, with shears as engineering strains, and its atoms were relaxed each time. x, y and z are the Cartesian axes in which the conventional cell's unit vectors are a = (1.000, 0.000, 0.000), b = (0.073, 0.997, 0.000), c = (0.230, 0.286, 0.930). Stresses are in GPa, and positive in tension.

| Strain | xx | yy | zz | yz | xz | xy | Energy (meV/atom) | Largest shift (Å) |
| --- | --- | --- | --- | --- | --- | --- | --- | --- |
| +xx | 0.876 | 0.390 | 0.289 | −0.011 | 0.049 | −0.056 | 0.236 | 0.023 |
| −xx | −0.910 | −0.408 | −0.309 | 0.010 | −0.051 | 0.059 | 0.242 | 0.023 |
| +yy | 0.388 | 0.944 | 0.310 | −0.101 | −0.006 | −0.050 | 0.254 | 0.025 |
| −yy | −0.411 | −0.974 | −0.328 | 0.111 | 0.007 | 0.051 | 0.259 | 0.026 |
| +zz | 0.288 | 0.306 | 0.648 | −0.015 | 0.050 | −0.036 | 0.174 | 0.033 |
| −zz | −0.312 | −0.331 | −0.708 | 0.022 | −0.051 | 0.026 | 0.188 | 0.030 |
| +yz | −0.012 | −0.108 | −0.025 | 0.213 | −0.032 | 0.014 | 0.059 | 0.017 |
| −yz | 0.008 | 0.105 | 0.014 | −0.208 | 0.031 | −0.017 | 0.058 | 0.017 |
| +xz | 0.045 | −0.009 | 0.046 | −0.032 | 0.255 | 0.008 | 0.070 | 0.012 |
| −xz | −0.055 | 0.004 | −0.056 | 0.032 | −0.255 | −0.007 | 0.070 | 0.011 |
| +xy | −0.060 | −0.052 | −0.033 | 0.016 | 0.007 | 0.253 | 0.070 | 0.014 |
| −xy | 0.055 | 0.049 | 0.026 | −0.015 | −0.009 | −0.252 | 0.069 | 0.014 |

Each column of the stiffness is the difference between two such stresses over 0.012. So C₁₁ = (0.876 − (−0.910))/0.012 = 148.8 GPa. Making the matrix symmetric and giving it the relaxed structure's symmetry changes no entry by more than 0.1 GPa.

| C (GPa) | xx | yy | zz | yz | xz | xy |
| --- | --- | --- | --- | --- | --- | --- |
| xx | 148.8 | 66.6 | 49.9 | −1.7 | 8.3 | −9.6 |
| yy | 66.6 | 159.8 | 53.1 | −17.7 | −1.1 | −8.5 |
| zz | 49.9 | 53.1 | 113.0 | −3.1 | 8.4 | −5.0 |
| yz | −1.7 | −17.7 | −3.1 | 35.1 | −5.3 | 2.6 |
| xz | 8.3 | −1.1 | 8.4 | −5.3 | 42.5 | 1.3 |
| xy | −9.6 | −8.5 | −5.0 | 2.6 | 1.3 | 42.0 |

Its least eigenvalue is 28.1 GPa, so it resists every strain. Its inverse is the compliance S, and one over the sum of S's upper left nine entries is the static bulk modulus under even pressure, 78.6 GPa.

#### Grüneisen parameters

The force constants were calculated again in each of the twelve strained cells. A mode with eigenvector e and angular frequency ω then has γᵢ = −⟨e|∂D/∂εᵢ|e⟩/(2ω²) = −∂ln ω/∂εᵢ, where D is the dynamical matrix, and its volume parameter is the mean of γ along x, y and z. The optical modes at Γ are these. Modes within 0.005 THz share their mean. No separate long-range electric term is added to the phonons, so the splitting of longitudinal from transverse optical modes is missing at Γ and rough near it.

| Mode | THz | Mostly | γ xx | γ yy | γ zz | γ volume |
| --- | --- | --- | --- | --- | --- | --- |
| 4 | 1.26 | La 52% | 0.82 | −1.54 | 9.02 | 2.77 |
| 5 | 1.92 | La 30% | 1.68 | 1.78 | 2.44 | 1.97 |
| 6 | 2.04 | La 29% | 1.88 | 1.72 | 1.69 | 1.76 |
| 7 | 2.23 | La 51% | 3.16 | 1.14 | 4.50 | 2.94 |
| 8 | 2.34 | La 45% | 4.47 | 1.31 | 0.97 | 2.25 |
| 9 | 2.43 | La 52% | 1.87 | 1.67 | 2.45 | 2.00 |
| 10 | 2.63 | Mo 29% | 2.26 | 0.96 | 2.86 | 2.02 |
| 11 | 2.69 | Pr 36% | 1.55 | 2.17 | 3.53 | 2.42 |
| 12 | 2.75 | O 35% | 0.72 | 1.01 | 1.83 | 1.19 |
| 13 | 2.92 | O 31% | 0.78 | 1.95 | 1.85 | 1.52 |
| 14 | 3.07 | Pr 38% | 1.60 | 1.67 | 1.37 | 1.54 |
| 15 | 3.15 | Mo 30% | 0.76 | 1.51 | 2.00 | 1.42 |
| 16 | 3.34 | La 41% | 2.02 | 2.18 | 1.30 | 1.83 |
| 17 | 3.46 | La 50% | 1.39 | 0.52 | 1.13 | 1.01 |
| 18 | 3.59 | La 37% | 1.05 | 0.87 | 1.18 | 1.03 |
| 19 | 3.77 | O 32% | 1.26 | 1.92 | 2.13 | 1.77 |
| 20 | 3.87 | O 37% | 0.75 | 0.82 | 1.03 | 0.87 |
| 21 | 4.02 | O 38% | 1.13 | 2.54 | 1.50 | 1.73 |
| 22 | 4.07 | O 37% | 0.35 | 1.80 | 0.58 | 0.91 |
| 23 | 4.25 | O 29% | 1.67 | 1.87 | 1.41 | 1.65 |
| 24 | 4.34 | La 50% | 1.38 | 1.38 | 0.59 | 1.12 |
| 25 | 4.45 | O 33% | 1.03 | 0.81 | 0.77 | 0.87 |
| 26 | 4.51 | O 34% | 0.98 | 1.83 | 1.37 | 1.39 |
| 27 | 4.56 | O 35% | 0.82 | 1.43 | 2.02 | 1.42 |
| 28 | 4.89 | O 45% | 1.21 | 1.34 | 1.38 | 1.31 |
| 29 | 4.94 | O 48% | 0.84 | 1.56 | 1.71 | 1.37 |
| 30 | 5.04 | Pr 36% | 1.63 | 1.44 | 1.23 | 1.43 |
| 31 | 5.14 | O 52% | 0.89 | 1.74 | 1.01 | 1.21 |
| 32 | 5.28 | O 37% | 1.15 | 1.19 | 1.33 | 1.23 |
| 33 | 5.56 | O 46% | 1.47 | 1.55 | 1.25 | 1.42 |
| 34 | 5.59 | O 61% | 0.94 | 1.21 | 1.26 | 1.14 |
| 35 | 5.73 | O 61% | 1.24 | 1.58 | 0.93 | 1.25 |
| 36 | 5.77 | O 53% | 1.33 | 1.18 | 0.02 | 0.84 |
| 37 | 6.00 | O 64% | 1.89 | 1.49 | 1.30 | 1.56 |
| 38 | 6.12 | O 59% | 0.83 | 0.82 | 0.47 | 0.71 |
| 39 | 6.13 | O 66% | 1.28 | 1.29 | 0.96 | 1.18 |
| 40 | 6.48 | O 66% | 1.49 | 1.28 | 0.92 | 1.23 |
| 41 | 6.62 | O 58% | 1.01 | 1.06 | 0.84 | 0.97 |
| 42 | 6.74 | O 52% | 1.41 | 1.41 | 1.43 | 1.42 |
| 43 | 6.92 | O 84% | 1.75 | 2.12 | 1.59 | 1.82 |
| 44 | 7.07 | O 76% | 0.90 | 1.05 | 1.51 | 1.15 |
| 45 | 7.38 | O 89% | 1.04 | 1.10 | 0.92 | 1.02 |
| 46 | 7.51 | O 86% | 1.19 | 1.81 | 1.39 | 1.46 |
| 47 | 7.66 | O 62% | 1.32 | 1.53 | 1.43 | 1.43 |
| 48 | 7.83 | O 86% | 0.90 | 1.79 | 0.85 | 1.18 |
| 49 | 8.23 | O 85% | 0.64 | 1.04 | 0.63 | 0.77 |
| 50 | 8.32 | O 94% | 0.75 | 0.92 | 1.13 | 0.93 |
| 51 | 8.48 | O 83% | 1.04 | 1.10 | 1.20 | 1.12 |
| 52 | 8.70 | O 87% | 0.79 | 0.96 | 0.84 | 0.86 |
| 53 | 8.79 | O 91% | 0.84 | 1.15 | 0.66 | 0.89 |
| 54 | 8.94 | O 92% | 1.27 | 0.95 | 0.81 | 1.01 |
| 55 | 8.97 | O 89% | 0.84 | 1.12 | 0.86 | 0.94 |
| 56 | 9.18 | O 91% | 1.01 | 1.19 | 0.72 | 0.97 |
| 57 | 9.26 | O 91% | 0.71 | 0.80 | 0.27 | 0.59 |
| 58 | 9.53 | O 91% | 0.91 | 0.85 | 0.97 | 0.91 |
| 59 | 9.66 | O 94% | 0.72 | 1.08 | 0.45 | 0.75 |
| 60 | 9.90 | O 89% | 0.90 | 0.86 | 0.68 | 0.81 |
| 61 | 10.09 | O 91% | 0.38 | 0.91 | 0.37 | 0.55 |
| 62 | 10.23 | O 90% | 1.30 | 1.05 | 1.59 | 1.31 |
| 63 | 10.35 | O 90% | 0.81 | 0.87 | 0.83 | 0.84 |
| 64 | 10.71 | O 94% | 0.59 | 0.80 | 0.97 | 0.79 |
| 65 | 10.81 | O 90% | 0.56 | 0.84 | 0.69 | 0.70 |
| 66 | 10.99 | O 89% | 0.24 | 0.71 | 0.57 | 0.51 |
| 67 | 11.08 | O 81% | 0.22 | 0.34 | 0.62 | 0.39 |
| 68 | 11.29 | O 92% | 0.71 | 0.80 | 0.82 | 0.78 |
| 69 | 11.43 | O 91% | 0.79 | 0.55 | 0.67 | 0.67 |
| 70 | 11.70 | O 83% | 0.52 | 0.93 | 0.32 | 0.59 |
| 71 | 12.16 | O 90% | 0.62 | 0.78 | 0.55 | 0.65 |
| 72 | 12.36 | O 90% | 1.12 | 1.00 | 1.42 | 1.18 |
| 73 | 12.55 | O 93% | 0.83 | 0.64 | 0.61 | 0.70 |
| 74 | 12.72 | O 95% | 0.98 | 0.80 | 0.62 | 0.80 |
| 75 | 12.96 | O 95% | 1.14 | 0.94 | 0.83 | 0.97 |
| 76 | 13.24 | O 96% | 0.67 | 0.77 | 0.73 | 0.72 |
| 77 | 13.36 | O 93% | 1.07 | 0.88 | 0.80 | 0.92 |
| 78 | 13.47 | O 97% | 1.28 | 0.85 | 1.07 | 1.06 |
| 79 | 13.65 | O 96% | 1.29 | 0.71 | 0.97 | 0.99 |
| 80 | 13.89 | O 98% | 0.81 | 0.63 | 1.35 | 0.93 |
| 81 | 14.40 | O 97% | 0.62 | 1.00 | 0.97 | 0.86 |
| 82 | 14.65 | O 98% | 0.93 | 0.83 | 1.21 | 0.99 |
| 83 | 14.90 | O 99% | 1.42 | 0.54 | 0.65 | 0.87 |
| 84 | 15.25 | O 99% | 0.91 | 0.71 | 0.81 | 0.81 |
| 85 | 15.55 | O 97% | 1.58 | 1.01 | 1.77 | 1.45 |
| 86 | 15.86 | O 98% | 0.88 | 0.84 | 0.76 | 0.83 |
| 87 | 16.46 | O 97% | 1.25 | 0.57 | 1.35 | 1.06 |
| 88 | 16.82 | O 97% | 0.88 | 0.95 | 0.88 | 0.90 |
| 89 | 17.30 | O 88% | 0.59 | 1.08 | 0.04 | 0.57 |
| 90 | 17.44 | O 90% | 0.59 | 0.81 | 0.20 | 0.53 |
| 91 | 19.79 | O 81% | 0.09 | −0.13 | −0.30 | −0.11 |
| 92 | 20.36 | O 86% | 0.07 | −0.28 | −0.27 | −0.16 |
| 93 | 21.23 | O 85% | 0.61 | 1.03 | 0.19 | 0.61 |
| 94 | 21.64 | O 85% | −0.20 | −0.12 | −0.25 | −0.19 |
| 95 | 23.20 | O 84% | 0.31 | 0.58 | 0.26 | 0.38 |
| 96 | 23.49 | O 84% | −0.01 | 0.47 | 0.16 | 0.21 |
| 97 | 24.20 | O 82% | −0.11 | 0.02 | 0.19 | 0.03 |
| 98 | 24.50 | O 86% | −0.10 | 0.20 | −0.08 | 0.01 |
| 99 | 25.13 | O 100% | 0.36 | 0.54 | 0.32 | 0.41 |
| 100 | 25.27 | O 93% | 0.11 | 0.32 | 0.42 | 0.28 |
| 101 | 25.73 | O 93% | 0.10 | 0.21 | 0.31 | 0.21 |
| 102 | 25.90 | O 83% | 0.19 | 0.28 | 0.17 | 0.21 |
| 103 | 26.63 | O 84% | 0.37 | 0.32 | 0.13 | 0.28 |
| 104 | 27.45 | O 89% | 0.22 | 0.13 | 0.18 | 0.18 |
| 105 | 27.98 | O 97% | 0.32 | 0.32 | 0.19 | 0.28 |

Over the whole mesh, with the branches numbered by frequency at each wave vector:

| Branch | Range (THz) | Mean γ | Its standard deviation | Heat capacity at 300 K (k) | Mostly |
| --- | --- | --- | --- | --- | --- |
| 1 | 0.24 to 1.68 | 4.44 | 2.06 | 0.997 | La 38% |
| 2 | 0.32 to 1.83 | 2.37 | 0.98 | 0.996 | La 38% |
| 3 | 0.51 to 2.03 | 2.83 | 1.55 | 0.994 | La 44% |
| 4 | 1.28 to 2.15 | 3.12 | 1.86 | 0.993 | La 37% |
| 5 | 1.51 to 2.26 | 2.27 | 1.06 | 0.992 | La 38% |
| 6 | 1.74 to 2.36 | 2.09 | 0.75 | 0.990 | La 37% |
| 7 | 1.96 to 2.46 | 2.03 | 0.82 | 0.989 | La 39% |
| 8 | 2.20 to 2.55 | 1.89 | 0.45 | 0.988 | La 39% |
| 9 | 2.35 to 2.67 | 1.83 | 0.47 | 0.987 | La 39% |
| 10 | 2.48 to 2.79 | 1.77 | 0.49 | 0.985 | La 37% |
| 11 | 2.64 to 2.90 | 1.57 | 0.52 | 0.984 | La 35% |
| 12 | 2.73 to 3.00 | 1.55 | 0.37 | 0.983 | La 36% |
| 13 | 2.86 to 3.11 | 1.50 | 0.32 | 0.981 | La 34% |
| 14 | 2.93 to 3.23 | 1.48 | 0.32 | 0.980 | La 36% |
| 15 | 3.09 to 3.34 | 1.53 | 0.34 | 0.978 | La 37% |
| 16 | 3.24 to 3.50 | 1.48 | 0.34 | 0.976 | La 34% |
| 17 | 3.38 to 3.61 | 1.50 | 0.36 | 0.974 | La 33% |
| 18 | 3.52 to 3.74 | 1.38 | 0.36 | 0.973 | O 30% |
| 19 | 3.59 to 3.86 | 1.40 | 0.29 | 0.971 | O 32% |
| 20 | 3.73 to 3.95 | 1.40 | 0.26 | 0.969 | O 34% |
| 21 | 3.83 to 4.06 | 1.39 | 0.27 | 0.967 | O 34% |
| 22 | 3.94 to 4.16 | 1.43 | 0.27 | 0.966 | O 33% |
| 23 | 4.06 to 4.26 | 1.45 | 0.29 | 0.964 | O 36% |
| 24 | 4.17 to 4.36 | 1.38 | 0.20 | 0.962 | O 35% |
| 25 | 4.29 to 4.48 | 1.40 | 0.19 | 0.960 | O 38% |
| 26 | 4.41 to 4.63 | 1.41 | 0.18 | 0.958 | O 40% |
| 27 | 4.48 to 4.72 | 1.37 | 0.24 | 0.956 | O 42% |
| 28 | 4.59 to 4.87 | 1.48 | 0.18 | 0.954 | O 50% |
| 29 | 4.71 to 5.00 | 1.35 | 0.18 | 0.951 | O 43% |
| 30 | 4.89 to 5.14 | 1.37 | 0.18 | 0.948 | O 46% |
| 31 | 5.02 to 5.30 | 1.43 | 0.23 | 0.945 | O 45% |
| 32 | 5.19 to 5.43 | 1.29 | 0.17 | 0.942 | O 47% |
| 33 | 5.37 to 5.62 | 1.27 | 0.17 | 0.939 | O 45% |
| 34 | 5.48 to 5.74 | 1.38 | 0.25 | 0.935 | O 50% |
| 35 | 5.59 to 5.86 | 1.26 | 0.25 | 0.932 | O 52% |
| 36 | 5.78 to 6.03 | 1.21 | 0.24 | 0.929 | O 54% |
| 37 | 5.93 to 6.14 | 1.36 | 0.29 | 0.926 | O 58% |
| 38 | 6.06 to 6.32 | 1.43 | 0.25 | 0.922 | O 64% |
| 39 | 6.15 to 6.45 | 1.51 | 0.29 | 0.919 | O 66% |
| 40 | 6.38 to 6.63 | 1.38 | 0.20 | 0.915 | O 67% |
| 41 | 6.51 to 6.75 | 1.45 | 0.19 | 0.911 | O 68% |
| 42 | 6.62 to 6.85 | 1.54 | 0.17 | 0.908 | O 66% |
| 43 | 6.77 to 7.06 | 1.54 | 0.19 | 0.904 | O 72% |
| 44 | 6.97 to 7.22 | 1.53 | 0.16 | 0.900 | O 74% |
| 45 | 7.18 to 7.45 | 1.15 | 0.09 | 0.893 | O 81% |
| 46 | 7.47 to 7.78 | 1.60 | 0.16 | 0.885 | O 79% |
| 47 | 7.61 to 7.90 | 1.50 | 0.14 | 0.881 | O 76% |
| 48 | 7.83 to 8.20 | 1.72 | 0.37 | 0.873 | O 87% |
| 49 | 8.06 to 8.52 | 1.30 | 0.29 | 0.867 | O 86% |
| 50 | 8.27 to 8.57 | 1.14 | 0.17 | 0.862 | O 89% |
| 51 | 8.41 to 8.72 | 0.93 | 0.17 | 0.857 | O 86% |
| 52 | 8.53 to 8.86 | 0.97 | 0.17 | 0.852 | O 91% |
| 53 | 8.72 to 8.97 | 0.98 | 0.14 | 0.849 | O 90% |
| 54 | 8.84 to 9.19 | 0.95 | 0.13 | 0.845 | O 89% |
| 55 | 8.93 to 9.37 | 0.81 | 0.13 | 0.839 | O 91% |
| 56 | 9.13 to 9.56 | 0.89 | 0.12 | 0.833 | O 90% |
| 57 | 9.24 to 9.67 | 0.98 | 0.22 | 0.828 | O 92% |
| 58 | 9.42 to 9.83 | 0.98 | 0.19 | 0.823 | O 92% |
| 59 | 9.61 to 10.05 | 1.09 | 0.21 | 0.817 | O 90% |
| 60 | 9.79 to 10.26 | 0.96 | 0.15 | 0.810 | O 91% |
| 61 | 9.98 to 10.42 | 0.96 | 0.17 | 0.805 | O 90% |
| 62 | 10.19 to 10.63 | 1.07 | 0.24 | 0.798 | O 91% |
| 63 | 10.37 to 10.74 | 1.04 | 0.21 | 0.792 | O 90% |
| 64 | 10.56 to 10.99 | 0.95 | 0.25 | 0.786 | O 92% |
| 65 | 10.77 to 11.22 | 0.69 | 0.08 | 0.777 | O 90% |
| 66 | 10.90 to 11.42 | 0.68 | 0.14 | 0.772 | O 91% |
| 67 | 11.00 to 11.56 | 0.64 | 0.11 | 0.766 | O 90% |
| 68 | 11.27 to 11.75 | 0.71 | 0.12 | 0.761 | O 90% |
| 69 | 11.43 to 11.85 | 0.64 | 0.11 | 0.756 | O 88% |
| 70 | 11.67 to 12.03 | 0.74 | 0.08 | 0.749 | O 87% |
| 71 | 11.94 to 12.16 | 0.91 | 0.16 | 0.740 | O 91% |
| 72 | 12.16 to 12.51 | 0.73 | 0.13 | 0.732 | O 92% |
| 73 | 12.44 to 12.65 | 0.79 | 0.11 | 0.723 | O 92% |
| 74 | 12.58 to 12.94 | 0.80 | 0.09 | 0.715 | O 93% |
| 75 | 12.92 to 13.16 | 0.84 | 0.10 | 0.705 | O 95% |
| 76 | 12.99 to 13.29 | 0.89 | 0.11 | 0.700 | O 95% |
| 77 | 13.10 to 13.40 | 0.93 | 0.12 | 0.696 | O 96% |
| 78 | 13.24 to 13.61 | 1.04 | 0.08 | 0.690 | O 95% |
| 79 | 13.50 to 13.77 | 0.91 | 0.09 | 0.683 | O 95% |
| 80 | 13.79 to 14.20 | 0.88 | 0.08 | 0.670 | O 96% |
| 81 | 13.93 to 14.56 | 0.91 | 0.07 | 0.660 | O 97% |
| 82 | 14.39 to 14.70 | 1.05 | 0.11 | 0.648 | O 98% |
| 83 | 14.52 to 15.00 | 1.04 | 0.16 | 0.641 | O 98% |
| 84 | 14.70 to 15.39 | 0.95 | 0.11 | 0.632 | O 97% |
| 85 | 15.15 to 15.63 | 1.07 | 0.10 | 0.616 | O 96% |
| 86 | 15.57 to 16.05 | 0.94 | 0.08 | 0.602 | O 96% |
| 87 | 15.96 to 16.48 | 1.06 | 0.10 | 0.590 | O 96% |
| 88 | 16.30 to 16.77 | 0.63 | 0.05 | 0.574 | O 96% |
| 89 | 16.80 to 17.41 | 0.60 | 0.04 | 0.559 | O 92% |
| 90 | 17.46 to 18.96 | 0.48 | 0.04 | 0.512 | O 88% |
| 91 | 19.58 to 20.11 | −0.14 | 0.02 | 0.462 | O 81% |
| 92 | 20.41 to 21.14 | 0.12 | 0.21 | 0.429 | O 87% |
| 93 | 20.90 to 21.44 | 0.34 | 0.20 | 0.414 | O 87% |
| 94 | 21.62 to 22.64 | 0.00 | 0.08 | 0.382 | O 85% |
| 95 | 23.11 to 23.28 | 0.45 | 0.04 | 0.354 | O 84% |
| 96 | 23.50 to 23.75 | 0.14 | 0.05 | 0.341 | O 83% |
| 97 | 24.17 to 24.50 | −0.01 | 0.05 | 0.323 | O 83% |
| 98 | 24.51 to 24.74 | 0.06 | 0.04 | 0.314 | O 85% |
| 99 | 25.11 to 25.13 | 0.41 | 0.00 | 0.301 | O 100% |
| 100 | 25.24 to 25.52 | 0.27 | 0.02 | 0.295 | O 93% |
| 101 | 25.45 to 25.83 | 0.19 | 0.02 | 0.290 | O 92% |
| 102 | 25.90 to 26.35 | 0.24 | 0.01 | 0.277 | O 84% |
| 103 | 26.57 to 27.29 | 0.26 | 0.02 | 0.259 | O 82% |
| 104 | 27.37 to 27.50 | 0.18 | 0.01 | 0.245 | O 90% |
| 105 | 27.95 to 28.17 | 0.28 | 0.02 | 0.233 | O 96% |

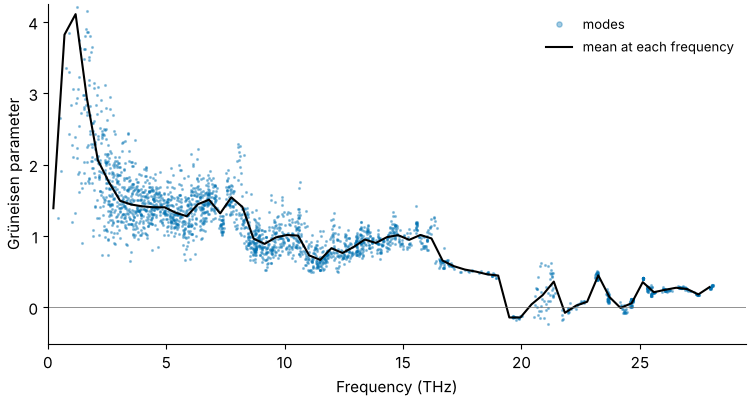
The volume Grüneisen parameters of 2,500 modes of S60 picked at random from the mesh, of which 21 lie outside the plot. A positive one softens as the crystal swells. Modes with a negative one hold 1.2% of the heat capacity at 300 K.

#### Expansion to first order

Warming at a fixed cell builds up a thermal pressure, positive in compression, whose slope with temperature is Σ c·γᵢ/V over the modes, where c is a mode's heat capacity. Letting the cell yield turns that into α = S·Σ c·γ/V. At 300 K, Cv = 2.3308 k per atom and V = 14.123 Å³ per atom, so Cv/V = 2.2785 MPa/K.

| Direction | γ, weighted by heat capacity | Thermal pressure's slope (MPa/K) | α (10⁻⁶/K) |
| --- | --- | --- | --- |
| xx | 1.235 | 2.814 | 8.69 |
| yy | 1.143 | 2.605 | 3.87 |
| zz | 1.462 | 3.331 | 23.15 |
| yz | −0.173 | −0.394 | −5.91 |
| xz | 0.152 | 0.347 | 1.50 |
| xy | −0.270 | −0.614 | −8.75 |

The first three add up to a volume coefficient of 35.7×10⁻⁶/K, and the shears are engineering strains. The tensor's principal values are 1.1, 10.9, 23.7×10⁻⁶/K. Zero-point motion alone swells the static cell by 0.68% in volume. The heat capacity at constant pressure adds T·V·α·C·α, which is 0.0368 k per atom at 300 K.

| T (K) | γ = αBV/Cv | α along a (10⁻⁶/K) | along b | along c | α volume | Volume over the static one (%) | Cp (J/(K mol of atoms)) |
| --- | --- | --- | --- | --- | --- | --- | --- |
| 30 | 2.513 | 1.48 | −1.24 | 4.31 | 6.00 | 0.684 | 1.599 |
| 40 | 2.188 | 2.19 | −1.17 | 6.10 | 8.96 | 0.692 | 2.742 |
| 50 | 1.994 | 2.81 | −0.90 | 7.62 | 11.65 | 0.702 | 3.915 |
| 75 | 1.731 | 4.07 | −0.05 | 10.58 | 17.30 | 0.739 | 6.701 |
| 100 | 1.588 | 5.08 | 0.70 | 12.72 | 21.69 | 0.788 | 9.175 |
| 125 | 1.493 | 5.91 | 1.31 | 14.33 | 25.13 | 0.846 | 11.322 |
| 150 | 1.425 | 6.59 | 1.78 | 15.56 | 27.83 | 0.913 | 13.155 |
| 200 | 1.333 | 7.58 | 2.47 | 17.25 | 31.65 | 1.062 | 16.037 |
| 250 | 1.274 | 8.24 | 2.93 | 18.30 | 34.09 | 1.227 | 18.134 |
| 300 | 1.233 | 8.69 | 3.26 | 18.98 | 35.71 | 1.402 | 19.685 |
| 350 | 1.203 | 8.99 | 3.50 | 19.44 | 36.83 | 1.583 | 20.852 |
| 400 | 1.182 | 9.21 | 3.68 | 19.76 | 37.62 | 1.769 | 21.746 |
| 450 | 1.166 | 9.37 | 3.81 | 20.00 | 38.21 | 1.959 | 22.444 |
| 500 | 1.153 | 9.49 | 3.92 | 20.18 | 38.64 | 2.151 | 23.000 |
| 600 | 1.136 | 9.65 | 4.07 | 20.42 | 39.24 | 2.541 | 23.826 |
| 700 | 1.126 | 9.75 | 4.16 | 20.57 | 39.62 | 2.935 | 24.411 |
| 800 | 1.118 | 9.82 | 4.23 | 20.67 | 39.88 | 3.333 | 24.852 |
| 900 | 1.113 | 9.87 | 4.27 | 20.75 | 40.06 | 3.733 | 25.203 |
| 1000 | 1.109 | 9.90 | 4.31 | 20.80 | 40.19 | 4.134 | 25.496 |

Under 30 K the mesh is too coarse for the few modes that count.

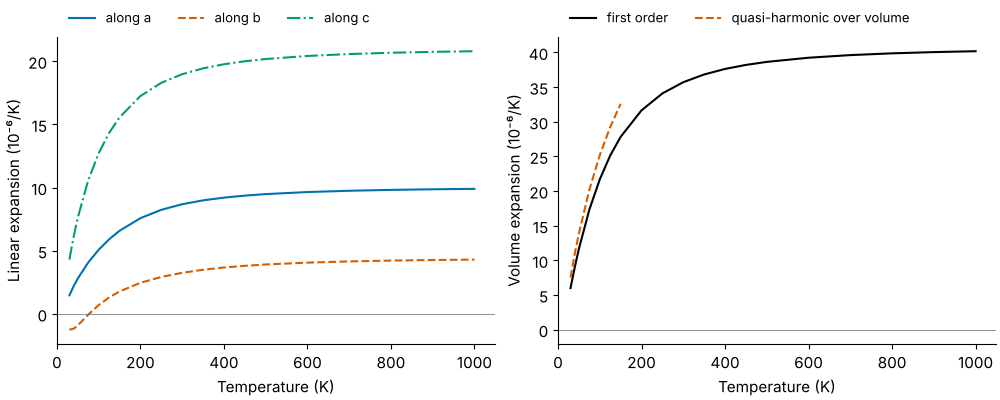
The coefficients of thermal expansion of S60, along the conventional cell's axes to first order (left) and of its volume (right). The quasi-harmonic curve ends where its least free energy leaves the volumes in the fit, or at 1,000 K.

#### The quasi-harmonic approximation over volume

At each of these volumes the cell's shape and the atoms were relaxed in the static potential, and the phonons were calculated again. Energies are in meV per atom, the static one being measured from the static minimum.

| Change (%) | Volume (Å³/atom) | Static energy | Static pressure (GPa) | Lowest mode (THz) | Mean (THz) | Phonons' free energy at 0 K | 300 K | 600 K | 900 K | In the fit |
| --- | --- | --- | --- | --- | --- | --- | --- | --- | --- | --- |
| −3.5 | 13.629 | 4.72 | 3.214 | 0.26 | 10.614 | 65.84 | 34.36 | −57.22 | −185.61 | yes |
| −2.0 | 13.841 | 1.48 | 1.724 | 0.25 | 10.492 | 65.09 | 32.95 | −59.72 | −189.28 | yes |
| −1.0 | 13.982 | 0.36 | 0.825 | 0.25 | 10.413 | 64.60 | 32.00 | −61.43 | −191.79 | yes |
| 0.0 | 14.123 | 0.00 | 0.000 | 0.25 | 10.337 | 64.12 | 31.04 | −63.16 | −194.32 | yes |
| 1.0 | 14.265 | 0.33 | −0.745 | 0.24 | 10.261 | 63.66 | 30.02 | −65.01 | −197.05 | yes |
| 2.0 | 14.406 | 1.29 | −1.408 | 1.18i | 10.186 | 63.20 | 29.25 | −66.15 | −198.49 | no |
| 3.5 | 14.618 | 3.74 | −2.640 | 3.28i | 10.062 | 62.56 | 29.02 | −65.63 | −196.97 | no |
| 5.0 | 14.829 | 7.36 | −3.094 | 3.88i | 9.978 | 62.08 | 28.00 | −67.51 | −199.74 | no |
| 7.0 | 15.112 | 14.10 | −4.040 | 4.62i | 9.878 | 61.51 | 26.76 | −69.81 | −203.13 | no |
| 9.5 | 15.465 | 24.99 | −5.560 | 18.45i | 9.640 | 60.79 | 25.45 | −72.02 | −206.32 | no |

Modes that are imaginary or under 0.1 THz are left out of the sums, and take their entropy with them. So the fit uses the longest run of volumes round the static one in which a real lowest mode keeps a third of its frequency, the share that is left out changes by under 0.05%, the cell relaxed, and the results lie on smooth curves.

The static energy is fitted by a third-order Birch–Murnaghan curve, which gives the calculated pressures within 0.01 GPa, and the phonons' free energy by a parabola, which misses it at 300 K by at most 0.014 meV per atom. Their sum F is least at the equilibrium volume. There B = V·∂²F/∂V², α = (∂s/∂V)/B with s the entropy, and Cp = Cv + T·V·B·α².

| T (K) | Volume (Å³/atom) | B (GPa) | α volume (10⁻⁶/K) | The same to first order | Cp (J/(K mol of atoms)) |
| --- | --- | --- | --- | --- | --- |
| 0 | 14.2210 | 75.9 | 0.0 | 0.0 | 0.000 |
| 50 | 14.2251 | 75.4 | 13.9 | 11.7 | 3.980 |
| 75 | 14.2313 | 74.8 | 20.2 | 17.3 | 6.780 |
| 100 | 14.2394 | 74.1 | 25.2 | 21.7 | 9.263 |
| 125 | 14.2491 | 73.4 | 29.2 | 25.1 | 11.415 |
| 150 | 14.2601 | 72.6 | 32.6 | 27.8 | 13.252 |

By 200 K the least free energy has left the volumes in the fit, and no value is given.

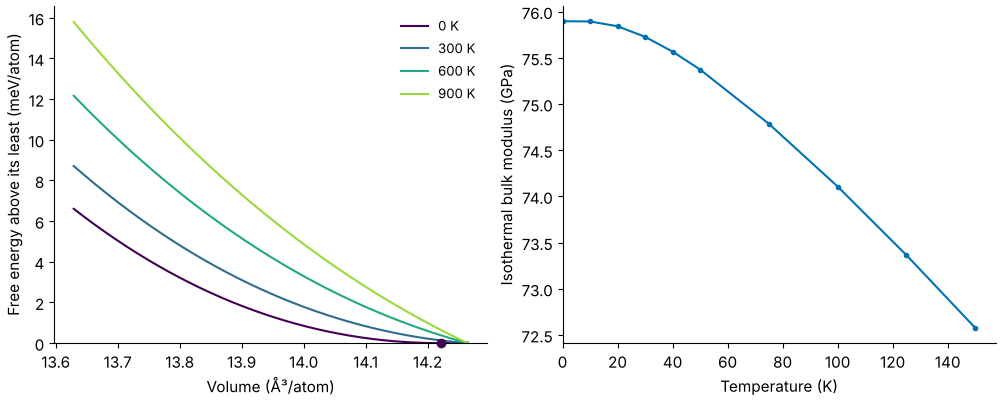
The fitted quasi-harmonic free energy of S60 against volume, each curve measured from its own lowest value, with a dot on each minimum that lies inside the range (left). The bulk modulus is the curvature at the minimum (right).

#### Error bars

The first-order calculation was repeated with a supercell of 1190 atoms, a mesh of 8×6×4 and strains of ±1.0%. Its lowest mode is 0.32 THz. At 300 K the two runs give the following.

| Run | α along a (10⁻⁶/K) | along b | along c | α volume | γ = αBV/Cv | Static B (GPa) | Cp (J/(K mol of atoms)) | Entropy (J/(K mol of atoms)) |
| --- | --- | --- | --- | --- | --- | --- | --- | --- |
| Main | 8.69 | 3.26 | 18.98 | 35.71 | 1.23 | 78.63 | 19.69 | 22.20 |
| Repeated | 7.98 | 3.62 | 18.98 | 35.23 | 1.21 | 78.51 | 19.68 | 22.21 |

The route over volume ends at 150 K, so the two theories' difference there is carried to 300 K in proportion to the temperature.

| Value | Source | Arithmetic | Change |
| --- | --- | --- | --- |
| Volume expansion, first order (10⁻⁶/K) | supercell, mesh and strain | 35.23 − 35.71 | −0.48 |
| Volume expansion, first order (10⁻⁶/K) | the two theories | (32.60 − 27.83) × 300/150 | 9.54 |
| Grüneisen parameter, αBV/Cv | supercell, mesh and strain | 1.21 − 1.23 | −0.02 |
| Grüneisen parameter, αBV/Cv | the two theories | 9.54 × 0.0345, which is BV/Cv in 10⁶ K | 0.33 |
| Cp (J/(K mol of atoms)) | supercell, mesh and strain | 19.68 − 19.69 | −0.01 |
| Cp (J/(K mol of atoms)) | the expansion's bar | 2 × 9.55/35.71 × 0.31, which is Cp − Cv | 0.17 |
| Vibrational entropy (J/(K mol of atoms)) | supercell, mesh and strain | 22.21 − 22.20 | 0.01 |
| Static bulk modulus (GPa) | supercell, mesh and strain | 78.51 − 78.63 | −0.12 |

A value's bar is the root of the sum of the squares of its changes, and at least one in the last place that is printed.

### The polymorph's values

| At 300 K | Value | Error bar | The bar covers |
| --- | --- | --- | --- |
| Volume expansion, first order (10⁻⁶/K) | 35.7 | ±9.6 | supercell, mesh and strain; the two theories |
| Grüneisen parameter, αBV/Cv | 1.23 | ±0.33 | supercell, mesh and strain; the two theories |
| Cp (J/(K mol of atoms)) | 19.69 | ±0.17 | supercell, mesh and strain; the expansion's bar |
| Vibrational entropy (J/(K mol of atoms)) | 22.20 | ±0.01 | supercell, mesh and strain |
| Static bulk modulus (GPa) | 78.6 | ±0.1 | supercell, mesh and strain |
| Cp (J/(g K)) | 0.395 | ±0.003 | supercell, mesh and strain; the expansion's bar |
| Debye temperature of the hot limit, from the mean square frequency (K) | 776 | not calculated | nothing |

The linear expansion of S60 at 300 K, to first order and in 10⁻⁶/K, is:

| Run | Along a | Along b | Along c | Least principal value | Middle | Greatest |
| --- | --- | --- | --- | --- | --- | --- |
| Main | 8.7 | 3.3 | 19.0 | 1.1 | 10.9 | 23.7 |
| Repeated with other settings | 8.0 | 3.6 | 19.0 | 1.1 | 10.6 | 23.6 |

No bar covers anharmonicity beyond the quasi-harmonic level or the functional's error. The potential has no spins, so magnetic order, its heat capacity and its coupling to the lattice are left out. No separate long-range electric term is added to the phonons, so the splitting of longitudinal from transverse optical modes is missing at Γ and rough near it. Values above room temperature assume that the phase survives.

## Powder patterns and thermal motion of polymorph S60

DFT here is VASP in r²SCAN+rVV10.

The phonons here are calculated in the learned interatomic potential that was used for the structure search.

A powder pattern is how a laboratory would recognise the phase. The lines' places follow from the cell by Bragg's law, λ = 2d sin θ, and their strengths from the structure factor F = Σ f·exp(−2π² g·U·g)·exp(2πi g·r), summed over the atoms. Here g is the reciprocal vector of length 1/d, r an atom's place, U its tensor of mean square displacements, and f its scattering strength. For X-rays f starts at the atomic number and falls with sin θ/λ, and for neutrons it's a fixed length, which doesn't grow with the atomic number. Both come from standard tables for neutral, natural atoms. The wavelength is set to λ = 1.5406 Å (copper Kα₁) throughout.

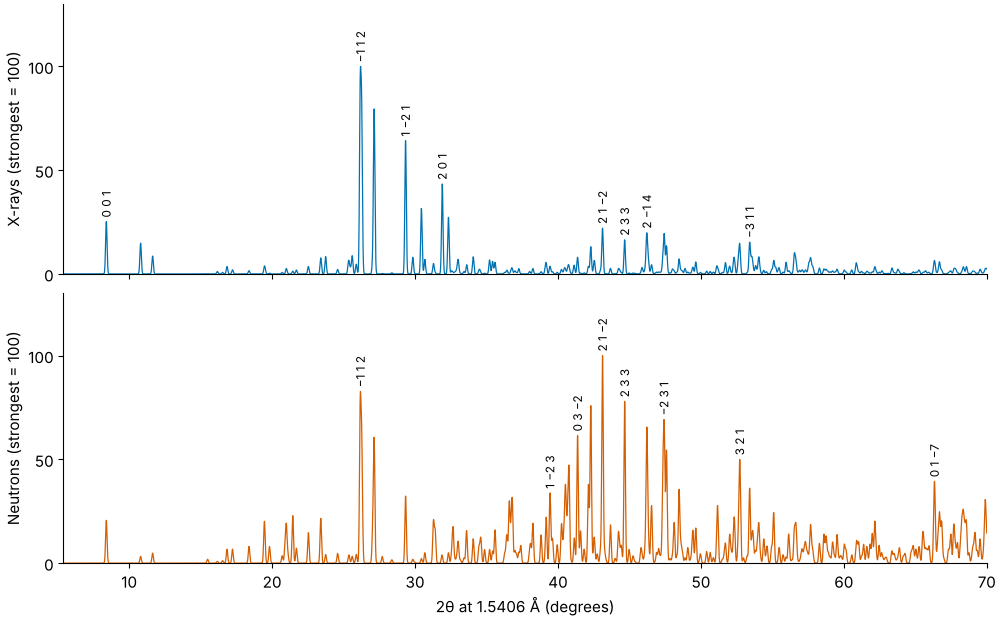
The calculated powder pattern of S60, for X-rays (top) and neutrons (bottom). Lines are given a full width of 0.12°, and some strong peaks are labelled, in the conventional cell of S60, by the reflection that adds the most at their top.

### Polymorph S60

DFT's static cell, in P1, has a = 5.605, b = 8.546 and c = 11.191 Å, with α = 72.7°, β = 76.8° and γ = 85.9°. The thermal strain comes from the learned potential's phonons in twelve strained cells. To first order it is the elastic compliance times Σ E·γ/V, where E is a mode's energy with its zero-point part, γ its Grüneisen tensor and V the volume. At 300 K that gives 0.35%, 0.18% and 0.70% along a, b and c. The cell then has a = 5.625, b = 8.562 and c = 11.270 Å, with α = 73.0°, β = 76.9° and γ = 86.0°, which is 1.4% larger in volume. The fractional coordinates are left as DFT's.

#### Thermal motion

An atom of mass m has U = Σ E·e·e*/(m·ω²), averaged over the mesh's wave vectors and summed over the branches, where E is a mode's energy with its zero-point part and e the atom's part of its eigenvector. These come from the learned potential's harmonic phonons, on a mesh of 12×8×6. A finite mesh misses a little of the longest waves' motion. At 300 K the distinct sites have the following, in Å², with B = 8π²U for the mean.

| Element and Wyckoff letter | x | y | z | Least U | Middle | Greatest | Mean U | B |
| --- | --- | --- | --- | --- | --- | --- | --- | --- |
| O a | 0.2490 | 0.0322 | 0.7780 | 0.0066 | 0.0083 | 0.0107 | 0.0085 | 0.67 |
| O a | 0.9825 | 0.5204 | 0.3757 | 0.0084 | 0.0134 | 0.0147 | 0.0122 | 0.96 |
| O a | 0.3080 | 0.7218 | 0.6774 | 0.0062 | 0.0083 | 0.0101 | 0.0082 | 0.65 |
| O a | 0.7982 | 0.1468 | 0.4384 | 0.0066 | 0.0096 | 0.0198 | 0.0120 | 0.95 |
| O a | 0.6980 | 0.5043 | 0.9590 | 0.0057 | 0.0087 | 0.0174 | 0.0106 | 0.84 |
| O a | 0.1887 | 0.5783 | 0.9476 | 0.0066 | 0.0073 | 0.0099 | 0.0079 | 0.63 |
| O a | 0.4122 | 0.5765 | 0.4159 | 0.0065 | 0.0068 | 0.0162 | 0.0098 | 0.78 |
| O a | 0.9613 | 0.4466 | 0.6250 | 0.0073 | 0.0105 | 0.0132 | 0.0104 | 0.82 |
| O a | 0.7200 | 0.0633 | 0.7286 | 0.0055 | 0.0128 | 0.0173 | 0.0118 | 0.94 |
| O a | 0.4830 | 0.9039 | 0.3997 | 0.0064 | 0.0085 | 0.0172 | 0.0107 | 0.84 |
| O a | 0.9716 | 0.0599 | 0.1889 | 0.0071 | 0.0087 | 0.0149 | 0.0102 | 0.81 |
| O a | 0.2473 | 0.2246 | 0.4835 | 0.0054 | 0.0117 | 0.0187 | 0.0119 | 0.94 |
| O a | 0.1744 | 0.2711 | 0.8905 | 0.0064 | 0.0079 | 0.0100 | 0.0081 | 0.64 |
| O a | 0.5003 | 0.6109 | 0.1487 | 0.0066 | 0.0182 | 0.0247 | 0.0165 | 1.30 |
| O a | 0.8383 | 0.7907 | 0.9187 | 0.0060 | 0.0096 | 0.0151 | 0.0103 | 0.81 |
| O a | 0.5310 | 0.2104 | 0.2448 | 0.0059 | 0.0162 | 0.0181 | 0.0134 | 1.06 |
| O a | 0.9385 | 0.4184 | 0.1641 | 0.0065 | 0.0096 | 0.0151 | 0.0104 | 0.82 |
| O a | 0.3901 | 0.9780 | 0.9887 | 0.0079 | 0.0133 | 0.0191 | 0.0134 | 1.06 |
| O a | 0.9456 | 0.8478 | 0.4249 | 0.0064 | 0.0078 | 0.0083 | 0.0075 | 0.59 |
| O a | 0.7893 | 0.7269 | 0.6923 | 0.0060 | 0.0072 | 0.0082 | 0.0071 | 0.56 |
| O a | 0.6437 | 0.2632 | 0.8703 | 0.0069 | 0.0086 | 0.0102 | 0.0085 | 0.68 |
| O a | 0.4818 | 0.0207 | 0.0887 | 0.0065 | 0.0099 | 0.0166 | 0.0110 | 0.87 |
| O a | 0.4455 | 0.3693 | 0.6437 | 0.0056 | 0.0113 | 0.0192 | 0.0120 | 0.95 |
| O a | 0.9406 | 0.7579 | 0.1356 | 0.0058 | 0.0088 | 0.0266 | 0.0137 | 1.08 |
| Mo a | 0.7220 | 0.0660 | 0.3266 | 0.0052 | 0.0053 | 0.0070 | 0.0058 | 0.46 |
| Mo a | 0.8214 | 0.6053 | 0.0791 | 0.0046 | 0.0055 | 0.0077 | 0.0060 | 0.47 |
| Mo a | 0.1711 | 0.4272 | 0.4820 | 0.0043 | 0.0065 | 0.0085 | 0.0064 | 0.51 |
| Mo a | 0.4674 | 0.1951 | 0.7763 | 0.0039 | 0.0053 | 0.0059 | 0.0050 | 0.40 |
| La a | 0.3440 | 0.3252 | 0.0652 | 0.0044 | 0.0074 | 0.0112 | 0.0076 | 0.60 |
| La a | 0.9086 | 0.0313 | 0.9642 | 0.0051 | 0.0058 | 0.0112 | 0.0074 | 0.58 |
| La a | 0.2381 | 0.8021 | 0.2494 | 0.0054 | 0.0062 | 0.0080 | 0.0065 | 0.51 |
| La a | 0.0679 | 0.9547 | 0.5811 | 0.0049 | 0.0060 | 0.0102 | 0.0070 | 0.56 |
| Pr a | 0.4833 | 0.7763 | 0.8490 | 0.0049 | 0.0061 | 0.0082 | 0.0064 | 0.51 |
| Pr a | 0.0219 | 0.5266 | 0.7993 | 0.0038 | 0.0062 | 0.0087 | 0.0062 | 0.49 |
| Pr a | 0.6509 | 0.6558 | 0.5376 | 0.0044 | 0.0057 | 0.0064 | 0.0055 | 0.43 |

| T (K) | Mean U of O | Mean U of Mo | Mean U of La | Mean U of Pr |
| --- | --- | --- | --- | --- |
| 0 | 0.0037 | 0.0012 | 0.0012 | 0.0011 |
| 100 | 0.0051 | 0.0022 | 0.0026 | 0.0022 |
| 200 | 0.0077 | 0.0040 | 0.0048 | 0.0041 |
| 300 | 0.0107 | 0.0058 | 0.0071 | 0.0060 |
| 400 | 0.0138 | 0.0077 | 0.0095 | 0.0080 |
| 600 | 0.0202 | 0.0114 | 0.0141 | 0.0119 |
| 900 | 0.0300 | 0.0171 | 0.0211 | 0.0179 |

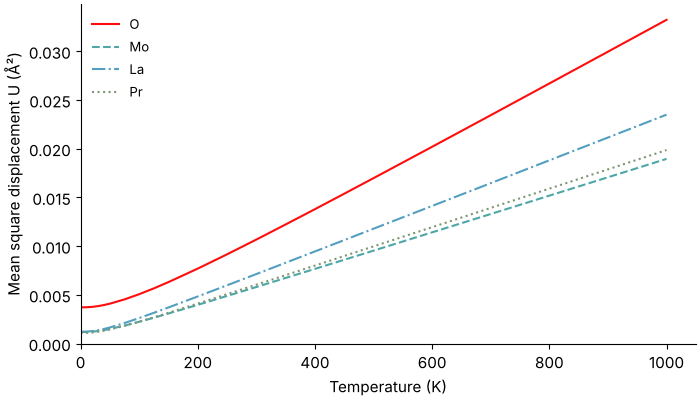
The harmonic mean square displacement along one direction in S60, averaged over directions and over each element's atoms. What remains at 0 K is zero-point motion.

#### The strongest X-ray line, worked through

For −1 1 2, d = 3.4033 Å, so 2θ = 26.16° and sin θ/λ = 0.1469 per Å. Each element's sum is over its atoms in the calculated cell of 35, and holds their phases and thermal factors.

| Element | f (electrons) | Sum, real part | Imaginary part |
| --- | --- | --- | --- |
| O | 6.52 | 0.301 | 0.226 |
| Mo | 36.05 | 1.911 | 1.575 |
| La | 48.72 | 3.545 | 1.628 |
| Pr | 51.15 | 2.642 | 1.018 |

Adding f times each sum gives |F| = 423.5 electrons. The line's strength is |F|² times the number of equivalent reflections, 2, times the Lorentz and polarisation factor (1 + cos²2θ)/(sin²θ·cos θ) = 36.2. Neutrons have the same form without the factor 1 + cos²2θ.

#### Lines

From 2θ = 3.1° to 70°, 386 distinct reflections reach 1% of the strongest for X-rays or for neutrons. These are the 150 strongest. Reflections that overlap are listed apart.

| h k l | d (Å) | 2θ (°) | Equivalents | X-ray F (electrons) | X-ray strength (strongest = 100) | Neutron F (fm) | Neutron strength (strongest = 100) |
| --- | --- | --- | --- | --- | --- | --- | --- |
| 0 0 1 | 10.5181 | 8.40 | 2 | 72.2 | 29.7 | 11.1 | 20.7 |
| 0 1 0 | 8.1855 | 10.80 | 2 | 71.4 | 17.5 | 5.6 | 3.3 |
| 0 1 1 | 7.5962 | 11.64 | 2 | 58.7 | 10.2 | 7.4 | 4.9 |
| 0 0 2 | 5.2591 | 16.84 | 2 | 55.2 | 4.2 | 12.6 | 6.7 |
| 0 1 2 | 5.1425 | 17.23 | 2 | 42.0 | 2.3 | 12.9 | 6.8 |
| 1 1 1 | 4.8225 | 18.38 | 2 | 40.0 | 1.9 | 15.0 | 8.1 |
| 1 1 0 | 4.5585 | 19.46 | 2 | 58.3 | 3.5 | 24.5 | 19.2 |
| 1 0 −1 | 4.4766 | 19.82 | 2 | 20.4 | 0.4 | 16.2 | 8.1 |
| 0 2 1 | 4.2459 | 20.91 | 2 | 6.4 | 0.0 | 17.0 | 8.1 |
| 1 1 2 | 4.2276 | 21.00 | 2 | 59.0 | 3.1 | 24.9 | 17.1 |
| −1 1 1 | 4.1408 | 21.44 | 2 | 43.2 | 1.6 | 29.4 | 22.9 |
| 0 2 0 | 4.0928 | 21.70 | 2 | 52.3 | 2.3 | 16.7 | 7.2 |
| 0 1 −2 | 3.9422 | 22.54 | 2 | 74.6 | 4.2 | 24.7 | 14.7 |
| 0 2 2 | 3.7981 | 23.40 | 2 | 114.0 | 9.2 | 31.1 | 21.6 |
| 1 1 −1 | 3.7443 | 23.74 | 2 | 120.3 | 9.9 | 13.8 | 4.2 |
| 1 −1 2 | 3.4764 | 25.60 | 2 | 132.2 | 10.2 | 13.2 | 3.3 |
| −1 1 2 | 3.4033 | 26.16 | 2 | 423.5 | 100.0 | 63.4 | 72.6 |
| 1 1 3 | 3.3907 | 26.26 | 2 | 390.5 | 84.4 | 53.5 | 51.4 |
| 1 2 2 | 3.3839 | 26.32 | 2 | 87.7 | 4.2 | 21.5 | 8.3 |
| 1 0 3 | 3.2954 | 27.04 | 2 | 108.0 | 6.1 | 29.5 | 14.8 |
| 1 2 0 | 3.2832 | 27.14 | 2 | 423.8 | 92.7 | 59.0 | 58.6 |
| 1 −2 1 | 3.0420 | 29.34 | 2 | 416.5 | 75.8 | 47.2 | 32.4 |
| 1 2 3 | 2.9917 | 29.84 | 2 | 149.9 | 9.5 | 11.4 | 1.8 |
| 0 1 −3 | 2.9339 | 30.44 | 2 | 304.0 | 37.3 | 12.8 | 2.2 |
| −1 2 2 | 2.9114 | 30.68 | 2 | 144.2 | 8.3 | 19.4 | 5.0 |
| 0 2 −2 | 2.8584 | 31.27 | 2 | 58.2 | 1.3 | 22.1 | 6.3 |
| 1 2 −1 | 2.8559 | 31.30 | 2 | 111.7 | 4.7 | 33.4 | 14.3 |
| 0 3 1 | 2.8460 | 31.41 | 2 | 41.2 | 0.6 | 34.6 | 15.3 |
| 2 0 1 | 2.8028 | 31.90 | 2 | 373.8 | 51.0 | 12.5 | 1.9 |
| 0 3 2 | 2.7663 | 32.34 | 2 | 301.5 | 32.2 | 20.4 | 5.0 |
| 0 1 4 | 2.7419 | 32.63 | 2 | 23.0 | 0.2 | 24.2 | 7.0 |
| 2 0 0 | 2.7388 | 32.67 | 2 | 41.9 | 0.6 | 30.6 | 11.1 |
| 1 1 4 | 2.7107 | 33.02 | 2 | 152.6 | 7.9 | 29.4 | 10.1 |
| 2 1 2 | 2.6655 | 33.59 | 2 | 30.7 | 0.3 | 28.3 | 9.0 |
| 1 −2 2 | 2.6639 | 33.62 | 2 | 123.4 | 5.0 | 25.0 | 7.0 |
| 0 0 4 | 2.6295 | 34.07 | 2 | 175.6 | 9.8 | 32.8 | 11.8 |
| 2 −1 1 | 2.5897 | 34.61 | 2 | 22.0 | 0.1 | 30.1 | 9.7 |
| 0 2 4 | 2.5712 | 34.87 | 2 | 37.2 | 0.4 | 24.9 | 6.5 |
| 1 2 4 | 2.5466 | 35.21 | 2 | 164.6 | 8.0 | 25.2 | 6.6 |
| 0 3 3 | 2.5321 | 35.42 | 2 | 156.7 | 7.1 | 23.9 | 5.8 |
| 2 0 −1 | 2.5204 | 35.59 | 2 | 32.1 | 0.3 | 37.9 | 14.6 |
| −1 2 3 | 2.5203 | 35.59 | 2 | 148.2 | 6.3 | 12.0 | 1.5 |
| −1 3 1 | 2.4640 | 36.43 | 2 | 81.6 | 1.8 | 31.3 | 9.5 |
| −2 1 1 | 2.4546 | 36.58 | 2 | 31.9 | 0.3 | 45.4 | 19.9 |
| 1 3 3 | 2.4520 | 36.62 | 2 | 25.0 | 0.2 | 35.0 | 11.8 |
| 1 3 0 | 2.4451 | 36.73 | 2 | 83.0 | 1.8 | 38.6 | 14.3 |
| 2 −1 2 | 2.4412 | 36.79 | 2 | 85.0 | 1.9 | 30.1 | 8.7 |
| 1 −3 0 | 2.4395 | 36.81 | 2 | 48.8 | 0.6 | 44.2 | 18.6 |
| 2 2 1 | 2.4028 | 37.40 | 2 | 20.7 | 0.1 | 30.2 | 8.4 |
| −1 3 2 | 2.3606 | 38.09 | 2 | 20.1 | 0.1 | 29.4 | 7.8 |
| 0 2 −3 | 2.3515 | 38.24 | 2 | 112.0 | 3.1 | 46.5 | 19.2 |
| 0 1 −4 | 2.3182 | 38.82 | 2 | 73.1 | 1.3 | 39.6 | 13.6 |
| 1 −1 4 | 2.2977 | 39.18 | 2 | 96.6 | 2.2 | 31.5 | 8.4 |
| 1 −3 1 | 2.2975 | 39.18 | 2 | 110.4 | 2.8 | 38.3 | 12.5 |
| 1 −2 3 | 2.2831 | 39.44 | 2 | 134.4 | 4.1 | 61.2 | 31.5 |
| 2 −2 0 | 2.2731 | 39.62 | 2 | 73.9 | 1.2 | 36.9 | 11.4 |
| −1 1 4 | 2.2553 | 39.94 | 2 | 63.2 | 0.9 | 32.8 | 8.9 |
| 0 3 4 | 2.2397 | 40.23 | 2 | 87.1 | 1.7 | 33.0 | 8.8 |
| 2 0 −2 | 2.2383 | 40.26 | 2 | 65.8 | 0.9 | 36.2 | 10.6 |
| 2 −2 1 | 2.2317 | 40.38 | 2 | 58.4 | 0.7 | 34.2 | 9.4 |
| −2 1 2 | 2.2276 | 40.46 | 2 | 111.2 | 2.7 | 37.5 | 11.3 |
| 1 3 4 | 2.2241 | 40.53 | 2 | 83.6 | 1.5 | 63.0 | 31.8 |
| 1 1 5 | 2.2180 | 40.64 | 2 | 51.9 | 0.6 | 41.5 | 13.7 |
| 1 3 −1 | 2.2155 | 40.69 | 2 | 112.0 | 2.7 | 35.9 | 10.2 |
| −2 2 1 | 2.2120 | 40.76 | 2 | 115.2 | 2.8 | 50.3 | 20.0 |
| 2 −1 3 | 2.2110 | 40.78 | 2 | 71.9 | 1.1 | 54.5 | 23.6 |
| 1 0 −4 | 2.1922 | 41.14 | 2 | 104.7 | 2.3 | 37.7 | 11.1 |
| 0 3 −2 | 2.1807 | 41.37 | 2 | 214.5 | 9.5 | 89.3 | 61.6 |
| −1 3 3 | 2.1704 | 41.58 | 2 | 50.7 | 0.5 | 45.1 | 15.6 |
| 1 2 5 | 2.1579 | 41.83 | 2 | 43.5 | 0.4 | 28.8 | 6.3 |
| 2 0 4 | 2.1433 | 42.13 | 2 | 146.8 | 4.3 | 71.0 | 37.7 |
| 0 2 5 | 2.1352 | 42.29 | 2 | 280.5 | 15.5 | 101.1 | 75.9 |
| 0 4 2 | 2.1229 | 42.55 | 2 | 172.3 | 5.7 | 30.2 | 6.7 |
| 2 1 −2 | 2.0964 | 43.12 | 2 | 371.9 | 26.0 | 118.0 | 100.0 |
| 2 3 2 | 2.0713 | 43.67 | 2 | 108.6 | 2.2 | 45.1 | 14.2 |
| 0 4 0 | 2.0464 | 44.22 | 2 | 117.6 | 2.5 | 44.1 | 13.4 |
| 2 3 1 | 2.0373 | 44.43 | 2 | 56.6 | 0.6 | 32.1 | 7.0 |
| 2 3 3 | 2.0273 | 44.66 | 2 | 334.3 | 19.4 | 107.6 | 78.1 |
| 1 4 1 | 2.0138 | 44.98 | 2 | 56.8 | 0.6 | 31.4 | 6.6 |
| −2 1 3 | 1.9797 | 45.80 | 2 | 56.2 | 0.5 | 32.2 | 6.7 |
| 2 −1 4 | 1.9634 | 46.20 | 2 | 319.9 | 16.5 | 82.3 | 43.1 |
| 2 0 −3 | 1.9617 | 46.24 | 2 | 226.1 | 8.2 | 65.4 | 27.2 |
| 0 3 5 | 1.9581 | 46.33 | 2 | 194.4 | 6.0 | 37.1 | 8.7 |
| −1 4 1 | 1.9511 | 46.51 | 2 | 91.5 | 1.3 | 35.5 | 7.9 |
| −1 3 4 | 1.9492 | 46.55 | 2 | 165.4 | 4.3 | 59.4 | 22.2 |
| 2 −3 0 | 1.9302 | 47.04 | 2 | 82.7 | 1.1 | 33.2 | 6.8 |
| 2 3 4 | 1.9187 | 47.34 | 2 | 207.2 | 6.5 | 73.8 | 33.3 |
| −2 3 1 | 1.9152 | 47.43 | 2 | 369.4 | 20.7 | 98.8 | 59.4 |
| 0 4 −1 | 1.9091 | 47.59 | 2 | 315.5 | 15.0 | 90.2 | 49.2 |
| −2 2 3 | 1.8889 | 48.13 | 2 | 71.9 | 0.8 | 50.4 | 15.1 |
| 2 0 5 | 1.8765 | 48.47 | 2 | 241.4 | 8.4 | 77.4 | 35.1 |
| 2 2 −2 | 1.8721 | 48.59 | 2 | 114.8 | 1.9 | 37.6 | 8.3 |
| 2 1 −3 | 1.8429 | 49.41 | 2 | 105.8 | 1.5 | 36.4 | 7.5 |
| −2 3 2 | 1.8415 | 49.46 | 2 | 122.8 | 2.1 | 39.1 | 8.7 |
| 1 0 −5 | 1.8350 | 49.64 | 2 | 220.4 | 6.6 | 51.6 | 15.0 |
| 2 −3 2 | 1.7839 | 51.17 | 2 | 61.6 | 0.5 | 64.7 | 22.5 |
| 1 2 −4 | 1.7661 | 51.72 | 2 | 225.6 | 6.3 | 41.4 | 9.0 |
| 2 4 2 | 1.7567 | 52.01 | 2 | 176.9 | 3.8 | 50.3 | 13.2 |
| 2 4 3 | 1.7470 | 52.32 | 2 | 169.2 | 3.5 | 42.5 | 9.3 |
| 0 4 −2 | 1.7460 | 52.36 | 2 | 151.2 | 2.8 | 39.7 | 8.1 |
| 3 2 1 | 1.7354 | 52.70 | 2 | 304.6 | 11.1 | 62.2 | 19.7 |
| 2 −1 5 | 1.7347 | 52.73 | 2 | 124.2 | 1.8 | 37.8 | 7.3 |
| 3 2 3 | 1.7338 | 52.75 | 2 | 153.8 | 2.8 | 55.7 | 15.8 |
| −3 1 1 | 1.7143 | 53.40 | 2 | 314.9 | 11.5 | 51.6 | 13.3 |
| 0 3 6 | 1.7142 | 53.41 | 2 | 215.1 | 5.4 | 67.0 | 22.4 |
| 3 1 4 | 1.7094 | 53.57 | 2 | 260.4 | 7.8 | 44.5 | 9.8 |
| 2 1 6 | 1.7070 | 53.65 | 2 | 157.8 | 2.9 | 46.1 | 10.5 |
| 1 −4 2 | 1.6981 | 53.95 | 2 | 127.1 | 1.8 | 44.5 | 9.7 |
| 1 −2 5 | 1.6953 | 54.05 | 2 | 246.0 | 6.8 | 58.0 | 16.5 |
| 0 2 −5 | 1.6855 | 54.39 | 2 | 134.4 | 2.0 | 46.8 | 10.6 |
| 0 5 3 | 1.6784 | 54.64 | 2 | 23.6 | 0.1 | 37.0 | 6.6 |
| 3 −2 1 | 1.6663 | 55.07 | 2 | 50.7 | 0.3 | 37.1 | 6.6 |
| 3 −2 0 | 1.6656 | 55.09 | 2 | 79.1 | 0.7 | 44.7 | 9.5 |
| 1 5 2 | 1.6654 | 55.10 | 2 | 228.0 | 5.6 | 42.7 | 8.6 |
| 1 5 3 | 1.6551 | 55.47 | 2 | 160.4 | 2.7 | 39.3 | 7.2 |
| 0 5 0 | 1.6371 | 56.14 | 2 | 103.0 | 1.1 | 39.0 | 7.0 |
| 3 −2 2 | 1.6266 | 56.53 | 2 | 320.3 | 10.4 | 56.6 | 14.6 |
| 2 1 −4 | 1.6235 | 56.65 | 2 | 89.5 | 0.8 | 44.9 | 9.2 |
| 1 5 4 | 1.6062 | 57.32 | 2 | 142.7 | 2.0 | 43.6 | 8.5 |
| 1 1 7 | 1.5974 | 57.66 | 2 | 243.0 | 5.7 | 58.0 | 14.9 |
| 0 4 −3 | 1.5816 | 58.29 | 2 | 122.7 | 1.4 | 37.8 | 6.2 |
| −1 4 5 | 1.5740 | 58.60 | 2 | 149.4 | 2.1 | 52.0 | 11.7 |
| 3 2 5 | 1.5703 | 58.75 | 2 | 127.5 | 1.5 | 40.2 | 6.9 |
| −3 2 2 | 1.5518 | 59.52 | 2 | 125.0 | 1.4 | 47.5 | 9.5 |
| 2 0 −5 | 1.5169 | 61.04 | 2 | 104.1 | 0.9 | 48.6 | 9.6 |
| 2 1 7 | 1.5092 | 61.38 | 2 | 80.4 | 0.5 | 47.1 | 8.9 |
| 2 5 2 | 1.4993 | 61.83 | 2 | 80.6 | 0.5 | 47.4 | 8.9 |
| 2 4 6 | 1.4959 | 61.99 | 2 | 76.1 | 0.5 | 49.9 | 9.9 |
| 3 0 −3 | 1.4922 | 62.16 | 2 | 97.7 | 0.8 | 46.3 | 8.5 |
| −1 5 4 | 1.4921 | 62.16 | 2 | 196.5 | 3.2 | 53.1 | 11.1 |
| 1 5 6 | 1.4329 | 65.04 | 2 | 118.5 | 1.0 | 42.5 | 6.7 |
| 1 −4 4 | 1.4238 | 65.50 | 2 | 47.5 | 0.2 | 48.1 | 8.5 |
| 0 1 −7 | 1.4082 | 66.32 | 2 | 255.0 | 4.6 | 84.2 | 25.5 |
| −1 5 5 | 1.4073 | 66.37 | 2 | 123.8 | 1.1 | 48.7 | 8.5 |
| 4 0 2 | 1.4014 | 66.69 | 2 | 289.8 | 5.9 | 75.8 | 20.5 |
| 4 1 2 | 1.3999 | 66.77 | 2 | 124.6 | 1.1 | 43.3 | 6.7 |
| 1 6 2 | 1.3984 | 66.85 | 2 | 163.0 | 1.9 | 69.7 | 17.3 |
| 4 1 1 | 1.3868 | 67.48 | 2 | 152.5 | 1.6 | 61.8 | 13.4 |
| 0 6 4 | 1.3831 | 67.69 | 2 | 160.7 | 1.8 | 67.6 | 16.0 |
| 1 3 8 | 1.3784 | 67.95 | 2 | 98.1 | 0.7 | 52.1 | 9.5 |
| 1 0 −7 | 1.3749 | 68.14 | 2 | 19.9 | 0.0 | 42.7 | 6.3 |
| 1 3 −5 | 1.3731 | 68.25 | 2 | 112.7 | 0.9 | 67.5 | 15.8 |
| 1 6 1 | 1.3716 | 68.33 | 2 | 161.8 | 1.8 | 61.3 | 13.0 |
| 0 2 8 | 1.3709 | 68.37 | 2 | 165.3 | 1.8 | 51.7 | 9.2 |
| 4 0 0 | 1.3694 | 68.46 | 2 | 76.7 | 0.4 | 61.8 | 13.2 |
| 2 −5 1 | 1.3673 | 68.58 | 2 | 112.9 | 0.8 | 54.0 | 10.0 |
| −1 6 2 | 1.3570 | 69.17 | 2 | 67.2 | 0.3 | 45.3 | 7.0 |
| 3 1 7 | 1.3450 | 69.88 | 2 | 148.0 | 1.4 | 47.4 | 7.5 |
| 2 1 8 | 1.3448 | 69.89 | 2 | 84.2 | 0.5 | 58.2 | 11.3 |
| 3 3 −2 | 1.3432 | 69.99 | 2 | 179.8 | 2.1 | 45.9 | 7.0 |

### Limits

Texture, absorption, anomalous scattering and diffuse scattering are left out. The neutron pattern is the nuclei's alone, with no magnetic lines. No separate long-range electric term is added to the phonons, so the splitting of longitudinal from transverse optical modes is missing at Γ and rough near it.

DFT did not finish relaxing S60, so its peaks' angles, and their shifts in the learned potential's cell, are for a cell that isn't at DFT's minimum.

## Local structure and the atoms' vibrations of polymorph S60

The phonons here are calculated in the learned interatomic potential that was used for the structure search.

Total scattering and X-ray absorption fine structure see distances between atoms, blurred by vibration. Neighbours tend to move together, so the blur is less than their separate motions would give. For two atoms joined by the unit vector d, the mean square relative displacement is σ² = d·U₁·d + d·U₂·d − 2⟨(d·u₁)(d·u₂)⟩, where U is an atom's own mean square displacement and the last term is summed over all the phonons with their phases.

### Polymorph S60

The phonons are the learned potential's, from a supercell of 3080 atoms and a mesh of 12×8×6 wave vectors. Distances are those of its static structure, with no thermal expansion.

#### Near contacts

Each row is a set of contacts that symmetry makes equal, in the first shell of its two elements. Two elements are listed if their shortest distance is within 1.25 times the larger of their nearest-neighbour distances. A shell ends at the widest gap in their distances that begins within 1.35 times the shortest. σ² is in Å². The last column is the share of the two atoms' separate motion at 300 K that their moving together removes.

| Pair | Length (Å) | In the primitive cell | σ² at 20 K | σ² at 100 K | σ² at 200 K | σ² at 300 K | σ² at 450 K | σ² at 600 K | Correlation |
| --- | --- | --- | --- | --- | --- | --- | --- | --- | --- |
| O–O | 1.494 | 1 | 0.0025 | 0.0025 | 0.0026 | 0.0027 | 0.0030 | 0.0034 | 91% |
| Mo–O | 1.731 | 1 | 0.0014 | 0.0014 | 0.0014 | 0.0015 | 0.0017 | 0.0019 | 88% |
| Mo–O | 1.742 | 1 | 0.0014 | 0.0014 | 0.0014 | 0.0015 | 0.0016 | 0.0018 | 86% |
| Mo–O | 1.747 | 1 | 0.0014 | 0.0015 | 0.0015 | 0.0016 | 0.0018 | 0.0020 | 91% |
| Mo–O | 1.752 | 1 | 0.0015 | 0.0015 | 0.0015 | 0.0016 | 0.0018 | 0.0020 | 88% |
| Mo–O | 1.755 | 1 | 0.0015 | 0.0015 | 0.0015 | 0.0016 | 0.0018 | 0.0021 | 87% |
| Mo–O | 1.769 | 1 | 0.0016 | 0.0016 | 0.0017 | 0.0018 | 0.0021 | 0.0025 | 82% |
| Mo–O | 1.786 | 1 | 0.0016 | 0.0017 | 0.0017 | 0.0019 | 0.0022 | 0.0026 | 87% |
| Mo–O | 1.792 | 1 | 0.0016 | 0.0016 | 0.0016 | 0.0017 | 0.0020 | 0.0023 | 87% |
| Mo–O | 1.794 | 1 | 0.0016 | 0.0016 | 0.0016 | 0.0017 | 0.0020 | 0.0023 | 86% |
| Mo–O | 1.818 | 1 | 0.0018 | 0.0019 | 0.0021 | 0.0023 | 0.0028 | 0.0034 | 78% |
| Mo–O | 1.820 | 1 | 0.0018 | 0.0018 | 0.0019 | 0.0021 | 0.0026 | 0.0031 | 83% |
| Mo–O | 1.828 | 1 | 0.0018 | 0.0018 | 0.0019 | 0.0021 | 0.0026 | 0.0031 | 81% |
| Mo–O | 1.855 | 1 | 0.0019 | 0.0019 | 0.0021 | 0.0023 | 0.0028 | 0.0034 | 82% |
| Mo–O | 1.872 | 1 | 0.0020 | 0.0020 | 0.0022 | 0.0025 | 0.0031 | 0.0038 | 79% |
| Mo–O | 1.912 | 1 | 0.0023 | 0.0023 | 0.0026 | 0.0030 | 0.0038 | 0.0047 | 75% |
| Mo–O | 2.000 | 1 | 0.0026 | 0.0028 | 0.0032 | 0.0039 | 0.0051 | 0.0065 | 71% |
| Mo–O | 2.050 | 1 | 0.0032 | 0.0036 | 0.0047 | 0.0060 | 0.0083 | 0.0107 | 52% |
| Mo–O | 2.078 | 1 | 0.0033 | 0.0038 | 0.0049 | 0.0064 | 0.0088 | 0.0114 | 46% |
| Mo–O | 2.245 | 1 | 0.0045 | 0.0054 | 0.0077 | 0.0104 | 0.0149 | 0.0195 | 27% |
| Mo–O | 2.248 | 1 | 0.0043 | 0.0051 | 0.0072 | 0.0097 | 0.0138 | 0.0180 | 38% |
| La–O | 2.349 | 1 | 0.0030 | 0.0033 | 0.0040 | 0.0051 | 0.0069 | 0.0089 | 62% |
| La–O | 2.360 | 1 | 0.0031 | 0.0033 | 0.0040 | 0.0051 | 0.0069 | 0.0088 | 60% |
| La–O | 2.365 | 1 | 0.0033 | 0.0036 | 0.0046 | 0.0059 | 0.0081 | 0.0105 | 67% |
| La–O | 2.409 | 1 | 0.0027 | 0.0030 | 0.0038 | 0.0049 | 0.0067 | 0.0087 | 57% |
| La–O | 2.409 | 1 | 0.0029 | 0.0031 | 0.0038 | 0.0048 | 0.0065 | 0.0083 | 62% |
| La–O | 2.422 | 1 | 0.0030 | 0.0034 | 0.0046 | 0.0061 | 0.0084 | 0.0109 | 60% |
| La–O | 2.425 | 1 | 0.0038 | 0.0042 | 0.0055 | 0.0073 | 0.0102 | 0.0133 | 44% |
| La–O | 2.427 | 1 | 0.0039 | 0.0045 | 0.0061 | 0.0081 | 0.0115 | 0.0150 | 50% |
| La–O | 2.428 | 1 | 0.0037 | 0.0040 | 0.0052 | 0.0067 | 0.0094 | 0.0121 | 50% |
| La–O | 2.435 | 1 | 0.0033 | 0.0036 | 0.0045 | 0.0058 | 0.0080 | 0.0103 | 59% |
| La–O | 2.437 | 1 | 0.0030 | 0.0033 | 0.0043 | 0.0056 | 0.0077 | 0.0099 | 54% |
| La–O | 2.456 | 1 | 0.0031 | 0.0033 | 0.0040 | 0.0050 | 0.0068 | 0.0088 | 60% |
| La–O | 2.467 | 1 | 0.0035 | 0.0039 | 0.0050 | 0.0065 | 0.0091 | 0.0117 | 58% |
| La–O | 2.475 | 1 | 0.0034 | 0.0038 | 0.0051 | 0.0068 | 0.0095 | 0.0123 | 56% |
| La–O | 2.485 | 1 | 0.0038 | 0.0051 | 0.0076 | 0.0104 | 0.0149 | 0.0195 | 40% |
| La–O | 2.519 | 1 | 0.0040 | 0.0046 | 0.0062 | 0.0083 | 0.0117 | 0.0153 | 51% |
| La–O | 2.520 | 1 | 0.0039 | 0.0045 | 0.0062 | 0.0084 | 0.0118 | 0.0154 | 48% |
| La–O | 2.520 | 1 | 0.0039 | 0.0043 | 0.0058 | 0.0077 | 0.0109 | 0.0141 | 47% |
| La–O | 2.527 | 1 | 0.0038 | 0.0042 | 0.0056 | 0.0073 | 0.0103 | 0.0133 | 44% |
| La–O | 2.546 | 1 | 0.0041 | 0.0047 | 0.0064 | 0.0087 | 0.0123 | 0.0160 | 46% |
| La–O | 2.552 | 1 | 0.0034 | 0.0046 | 0.0071 | 0.0098 | 0.0141 | 0.0184 | 39% |
| La–O | 2.572 | 1 | 0.0043 | 0.0052 | 0.0076 | 0.0103 | 0.0148 | 0.0194 | 38% |
| La–O | 2.578 | 1 | 0.0041 | 0.0045 | 0.0060 | 0.0080 | 0.0112 | 0.0146 | 56% |
| La–O | 2.579 | 1 | 0.0041 | 0.0049 | 0.0069 | 0.0093 | 0.0132 | 0.0172 | 36% |
| La–O | 2.609 | 1 | 0.0045 | 0.0054 | 0.0079 | 0.0108 | 0.0154 | 0.0202 | 26% |
| La–O | 2.708 | 1 | 0.0053 | 0.0073 | 0.0116 | 0.0163 | 0.0238 | 0.0314 | 13% |
| La–O | 2.710 | 1 | 0.0054 | 0.0079 | 0.0128 | 0.0182 | 0.0265 | 0.0350 | 17% |
| La–O | 2.729 | 1 | 0.0056 | 0.0070 | 0.0108 | 0.0151 | 0.0218 | 0.0288 | 23% |
| La–O | 2.766 | 1 | 0.0053 | 0.0071 | 0.0111 | 0.0157 | 0.0228 | 0.0300 | 22% |
| La–O | 2.813 | 1 | 0.0067 | 0.0104 | 0.0176 | 0.0254 | 0.0374 | 0.0495 | −7% |
| La–O | 2.835 | 1 | 0.0067 | 0.0102 | 0.0172 | 0.0247 | 0.0363 | 0.0481 | −3% |
| La–O | 2.848 | 1 | 0.0049 | 0.0075 | 0.0124 | 0.0176 | 0.0256 | 0.0338 | −5% |
| La–O | 2.861 | 1 | 0.0063 | 0.0104 | 0.0178 | 0.0257 | 0.0378 | 0.0501 | −14% |
| La–O | 2.900 | 1 | 0.0057 | 0.0084 | 0.0137 | 0.0195 | 0.0285 | 0.0376 | 1% |
| La–O | 2.933 | 1 | 0.0079 | 0.0137 | 0.0239 | 0.0348 | 0.0514 | 0.0682 | −23% |
| Pr–O | 2.161 | 1 | 0.0032 | 0.0037 | 0.0050 | 0.0065 | 0.0091 | 0.0117 | 56% |
| Pr–O | 2.219 | 1 | 0.0032 | 0.0035 | 0.0043 | 0.0055 | 0.0075 | 0.0096 | 59% |
| Pr–O | 2.231 | 1 | 0.0037 | 0.0043 | 0.0057 | 0.0075 | 0.0106 | 0.0138 | 50% |
| Pr–O | 2.239 | 1 | 0.0034 | 0.0037 | 0.0046 | 0.0059 | 0.0081 | 0.0104 | 48% |
| Pr–O | 2.297 | 1 | 0.0030 | 0.0032 | 0.0038 | 0.0048 | 0.0065 | 0.0083 | 64% |
| Pr–O | 2.310 | 1 | 0.0031 | 0.0033 | 0.0041 | 0.0052 | 0.0071 | 0.0091 | 57% |
| Pr–O | 2.310 | 1 | 0.0030 | 0.0032 | 0.0039 | 0.0049 | 0.0066 | 0.0084 | 56% |
| Pr–O | 2.312 | 1 | 0.0036 | 0.0041 | 0.0055 | 0.0072 | 0.0101 | 0.0131 | 45% |
| Pr–O | 2.318 | 1 | 0.0032 | 0.0034 | 0.0042 | 0.0054 | 0.0073 | 0.0094 | 60% |
| Pr–O | 2.342 | 1 | 0.0034 | 0.0038 | 0.0049 | 0.0064 | 0.0089 | 0.0115 | 58% |
| Pr–O | 2.350 | 1 | 0.0029 | 0.0031 | 0.0040 | 0.0051 | 0.0070 | 0.0090 | 68% |
| Pr–O | 2.377 | 1 | 0.0029 | 0.0031 | 0.0039 | 0.0050 | 0.0068 | 0.0087 | 57% |
| Pr–O | 2.385 | 1 | 0.0036 | 0.0041 | 0.0055 | 0.0072 | 0.0101 | 0.0131 | 44% |
| Pr–O | 2.486 | 1 | 0.0039 | 0.0045 | 0.0062 | 0.0083 | 0.0117 | 0.0153 | 42% |
| Pr–O | 2.492 | 1 | 0.0042 | 0.0049 | 0.0067 | 0.0091 | 0.0129 | 0.0168 | 39% |
| Pr–O | 2.539 | 1 | 0.0048 | 0.0059 | 0.0086 | 0.0119 | 0.0171 | 0.0225 | 24% |
| Pr–O | 2.560 | 1 | 0.0039 | 0.0047 | 0.0067 | 0.0091 | 0.0129 | 0.0169 | 38% |
| Pr–O | 2.575 | 1 | 0.0048 | 0.0056 | 0.0081 | 0.0111 | 0.0159 | 0.0208 | 31% |
| Pr–O | 2.594 | 1 | 0.0038 | 0.0045 | 0.0065 | 0.0089 | 0.0127 | 0.0166 | 32% |
| Pr–O | 2.660 | 1 | 0.0056 | 0.0070 | 0.0107 | 0.0150 | 0.0218 | 0.0287 | 28% |
| Pr–O | 2.685 | 1 | 0.0067 | 0.0099 | 0.0164 | 0.0235 | 0.0345 | 0.0457 | 0% |
| Pr–O | 2.700 | 1 | 0.0058 | 0.0078 | 0.0122 | 0.0173 | 0.0252 | 0.0332 | 9% |
| Pr–O | 2.836 | 1 | 0.0057 | 0.0096 | 0.0162 | 0.0232 | 0.0341 | 0.0451 | −8% |

Where a shell is narrow, a measurement sees its thermal σ² and the static variance of its lengths added together. By kind, and split at any gap of over 0.2 Å, these are:

| Pair | Contacts in the primitive cell | Mean length (Å) | Static variance (Å²) | Thermal σ² at 20 K (Å²) | At 300 K | Range of lengths (Å) | Range of σ² at 300 K |
| --- | --- | --- | --- | --- | --- | --- | --- |
| O–O | 1 | 1.494 | 0.0000 | 0.0025 | 0.0027 | 1.494 to 1.494 | 0.0027 to 0.0027 |
| Mo–O | 20 | 1.880 | 0.0245 | 0.0022 | 0.0033 | 1.731 to 2.248 | 0.0015 to 0.0104 |
| La–O | 35 | 2.571 | 0.0284 | 0.0043 | 0.0113 | 2.349 to 2.933 | 0.0048 to 0.0348 |
| Pr–O | 23 | 2.434 | 0.0315 | 0.0040 | 0.0093 | 2.161 to 2.836 | 0.0048 to 0.0235 |

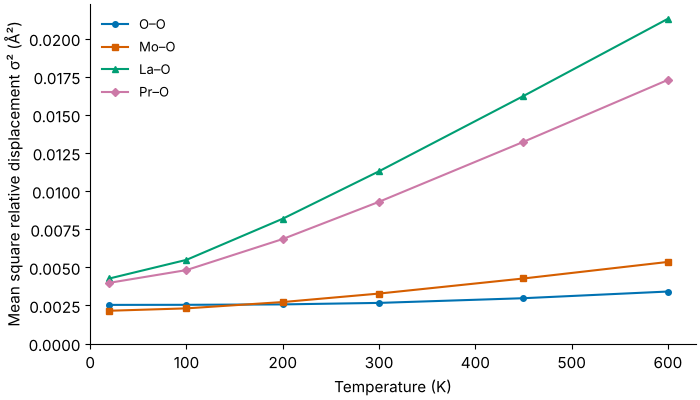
The mean σ² of each kind of near contact in S60. A stiff bond has a small value that rises slowly.

#### Pair distribution

Every pair within 13.5 Å adds a Gaussian of variance σ² at its distance. With ρᵢⱼ(r) the pairs of two elements per Å and per atom, each counted from both of its atoms, ρ the atoms per Å³ and w an element's weight, G(r) = Σ wᵢ·wⱼ·ρᵢⱼ(r)/(⟨w⟩²·r) − 4πr·ρ. Here ρ = 1/14.123. For X-rays w is taken as the atomic number, and for neutrons it is the natural element's scattering length in pymatgen's table. At 300 K, in 1/Å²:

| r (Å) | X-rays | neutrons |
| --- | --- | --- |
| 1.20 | −1.07 | −1.07 |
| 1.30 | −1.16 | −1.16 |
| 1.40 | −1.24 | −1.19 |
| 1.50 | −1.30 | −1.07 |
| 1.60 | −1.42 | −1.39 |
| 1.70 | −0.74 | −0.36 |
| 1.80 | 0.31 | 1.26 |
| 1.90 | −1.06 | −0.74 |
| 2.00 | −1.42 | −1.27 |
| 2.10 | −1.39 | −1.32 |
| 2.20 | −0.94 | −1.04 |
| 2.30 | 0.11 | 0.06 |
| 2.40 | 0.82 | 1.41 |
| 2.50 | 0.54 | 1.85 |
| 2.60 | −0.19 | 1.73 |
| 2.70 | −0.93 | 1.32 |
| 2.80 | −1.33 | 1.17 |
| 2.90 | −1.64 | 0.74 |
| 3.00 | −1.93 | 0.08 |
| 3.10 | −2.15 | −0.66 |
| 3.20 | −1.97 | −1.04 |
| 3.30 | −1.38 | −1.09 |
| 3.40 | 0.11 | −0.97 |
| 3.50 | 0.96 | −1.01 |
| 3.60 | 1.48 | −1.05 |
| 3.70 | 1.87 | −0.98 |
| 3.80 | 1.88 | −0.65 |
| 3.90 | 3.41 | 0.15 |
| 4.00 | 4.91 | 0.74 |
| 4.10 | 3.65 | 0.56 |
| 4.20 | 1.29 | 0.15 |
| 4.30 | 0.47 | 0.14 |
| 4.40 | 0.62 | 0.57 |
| 4.50 | 0.46 | 0.97 |
| 4.60 | −0.16 | 0.93 |
| 4.70 | −0.71 | 0.70 |
| 4.80 | −0.81 | 0.67 |
| 4.90 | −0.64 | 0.59 |
| 5.00 | −0.75 | 0.25 |
| 5.10 | −1.29 | −0.23 |
| 5.20 | −1.71 | −0.53 |
| 5.30 | −1.68 | −0.55 |
| 5.40 | −1.57 | −0.33 |
| 5.50 | −0.41 | 0.26 |
| 5.60 | 0.74 | 0.59 |
| 5.70 | −0.42 | −0.09 |
| 5.80 | −2.07 | −0.94 |
| 5.90 | −2.56 | −1.24 |
| 6.00 | −2.04 | −0.94 |
| 6.10 | −1.01 | −0.29 |
| 6.20 | 0.16 | 0.24 |
| 6.30 | 0.33 | 0.21 |
| 6.40 | −0.23 | −0.10 |
| 6.50 | 0.15 | −0.11 |
| 6.60 | 0.75 | 0.00 |
| 6.70 | 1.12 | 0.03 |
| 6.80 | 1.79 | 0.16 |
| 6.90 | 2.32 | 0.36 |
| 7.00 | 1.49 | 0.32 |
| 7.10 | 0.32 | 0.24 |
| 7.20 | 0.28 | 0.36 |
| 7.30 | 1.08 | 0.67 |
| 7.40 | 1.61 | 0.84 |
| 7.50 | 1.15 | 0.50 |
| 7.60 | 0.18 | 0.00 |
| 7.70 | −0.59 | −0.36 |
| 7.80 | −1.21 | −0.69 |
| 7.90 | −1.28 | −0.87 |
| 8.00 | −1.04 | −0.90 |

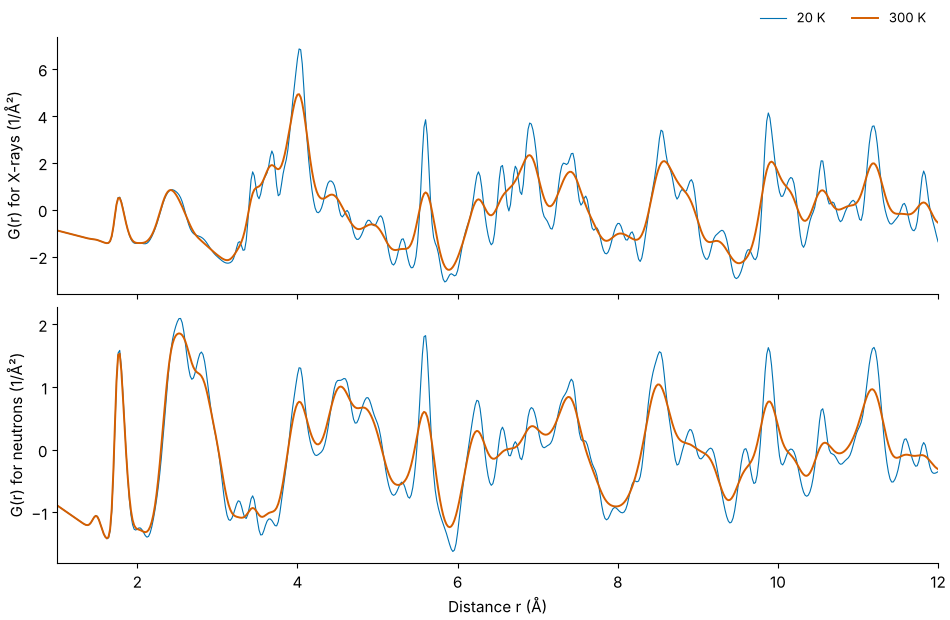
The reduced pair distribution function of S60 at 20 and 300 K, weighted for X-rays and for neutrons. The peaks' widths come from harmonic vibration alone, with no instrument's blur.

#### Kinetic energies and isotopes

An atom's kinetic energy K is half of its share of every mode's energy, and its mean force constant is its mass times its mean square angular frequency. K exceeds the classical 3kT/2 by an amount that, when hot, goes as the force constant over the mass, so among one element's sites the stiffest draws the heavy isotopes most. Modes too soft to count elsewhere are given their classical energy here. For a nominal isotope one unit heavier than the element's mean mass m, whether or not it has one, ln β = (K/kT − 3/2)/(m + 1), to first order in the mass. For the first site below at 300 K that is (52.141/25.852 − 1.5)/(16.00 + 1) = 30.41×10⁻³. Between two phases at equilibrium the difference of their 1000 ln β is the vibrational part of the fractionation, per thousand. In the heaviest elements the nucleus's size matters more.

| Element | Atoms | Nearest neighbour (Å) | K at 20 K (meV) | K at 300 K | K at 600 K | Force constant (N/m) | 1000 ln β at 300 K | At 600 K |
| --- | --- | --- | --- | --- | --- | --- | --- | --- |
| O | 1 | 1.912 | 38.605 | 52.141 | 84.745 | 188 | 30.41 | 8.18 |
| O | 1 | 1.747 | 41.469 | 56.267 | 87.587 | 270 | 39.80 | 11.41 |
| O | 1 | 2.231 | 32.203 | 47.882 | 82.319 | 123 | 20.72 | 5.42 |
| O | 1 | 1.731 | 40.720 | 56.063 | 87.513 | 268 | 39.33 | 11.33 |
| O | 1 | 2.078 | 36.118 | 50.788 | 83.975 | 167 | 27.33 | 7.30 |
| O | 1 | 2.219 | 37.909 | 51.223 | 84.161 | 171 | 28.32 | 7.52 |
| O | 1 | 1.794 | 42.706 | 56.143 | 87.319 | 260 | 39.51 | 11.11 |
| O | 1 | 1.792 | 41.129 | 55.265 | 86.833 | 247 | 37.52 | 10.56 |
| O | 1 | 1.818 | 37.570 | 52.937 | 85.408 | 208 | 32.22 | 8.93 |
| O | 1 | 1.872 | 37.404 | 52.282 | 84.929 | 194 | 30.73 | 8.39 |
| O | 1 | 1.855 | 37.688 | 52.411 | 85.017 | 196 | 31.02 | 8.49 |
| O | 1 | 1.742 | 40.680 | 55.984 | 87.496 | 268 | 39.15 | 11.31 |
| O | 1 | 2.050 | 37.523 | 51.018 | 84.053 | 168 | 27.85 | 7.39 |
| O | 1 | 1.786 | 37.885 | 53.795 | 85.990 | 224 | 34.17 | 9.60 |
| O | 1 | 2.000 | 39.212 | 52.494 | 84.918 | 192 | 31.21 | 8.38 |
| O | 1 | 1.752 | 39.614 | 55.221 | 86.956 | 252 | 37.42 | 10.70 |
| O | 1 | 1.755 | 41.230 | 55.564 | 87.050 | 253 | 38.20 | 10.80 |
| O | 1 | 1.494 | 34.464 | 51.212 | 84.495 | 184 | 28.29 | 7.90 |
| O | 1 | 2.245 | 37.240 | 50.821 | 83.941 | 165 | 27.40 | 7.26 |
| O | 1 | 2.239 | 37.043 | 50.549 | 83.775 | 161 | 26.79 | 7.08 |
| O | 1 | 1.820 | 41.551 | 54.627 | 86.282 | 230 | 36.06 | 9.93 |
| O | 1 | 1.494 | 38.950 | 53.162 | 85.486 | 209 | 32.73 | 9.02 |
| O | 1 | 1.769 | 39.073 | 54.386 | 86.381 | 236 | 35.52 | 10.04 |
| O | 1 | 1.828 | 39.046 | 53.762 | 85.859 | 219 | 34.10 | 9.45 |
| Mo | 1 | 1.731 | 26.320 | 47.922 | 82.680 | 817 | 3.65 | 1.02 |
| Mo | 1 | 1.755 | 25.892 | 47.106 | 82.146 | 726 | 3.32 | 0.92 |
| Mo | 1 | 1.742 | 27.357 | 49.043 | 83.400 | 939 | 4.10 | 1.17 |
| Mo | 1 | 1.769 | 26.256 | 47.056 | 82.087 | 715 | 3.30 | 0.90 |
| La | 1 | 2.360 | 11.867 | 40.334 | 78.350 | 176 | 0.43 | 0.11 |
| La | 1 | 2.365 | 12.614 | 40.552 | 78.463 | 201 | 0.49 | 0.13 |
| La | 1 | 2.349 | 12.592 | 40.509 | 78.441 | 197 | 0.48 | 0.12 |
| La | 1 | 2.425 | 11.592 | 40.234 | 78.298 | 165 | 0.40 | 0.10 |
| Pr | 1 | 2.297 | 12.798 | 40.560 | 78.467 | 205 | 0.49 | 0.12 |
| Pr | 1 | 2.161 | 15.052 | 41.373 | 78.893 | 302 | 0.71 | 0.18 |
| Pr | 1 | 2.310 | 13.386 | 40.663 | 78.518 | 217 | 0.51 | 0.13 |

### Limits

The motion is harmonic, so the peaks are symmetric. These values have no error bar of their own. The potential has no spins, so magnetic order, its heat capacity and its coupling to the lattice are left out. No separate long-range electric term is added to the phonons, so the splitting of longitudinal from transverse optical modes is missing at Γ and rough near it.
